# Simulated properties of MoXeO3, polymorph S112

The nominal charges in MoXeO3 are Mo +4, Xe +2 and O -2. A structure search gave the polymorphs and their orderings their names. “The learned potential” is the interatomic potential of that search. Our DFT code, like VASP, is a plane-wave DFT code. These logs supplement a report on the compound, whose other calculations supply the inputs that aren't derived here.

S112, an ordered state, as relaxed in r²SCAN+rVV10 with no U, in fractional coordinates:
P1; a 5.333, b 8.294, c 18.034, α 88.6, β 84.7, γ 74.6
Mo 0.719 0.769 0.915
Mo 0.932 0.886 0.078
Mo 0.385 0.435 0.915
Mo 0.598 0.555 0.079
Mo 0.052 0.103 0.916
Mo 0.265 0.221 0.079
Xe 0.991 0.629 0.322
Xe 0.503 0.473 0.499
Xe 0.677 0.207 0.299
Xe 0.311 0.793 0.687
Xe 0.198 0.024 0.471
Xe 0.989 0.375 0.681
O 0.878 0.895 0.171
O 0.235 0.738 0.064
O 0.775 0.756 0.822
O 0.417 0.918 0.928
O 0.724 0.745 0.047
O 0.926 0.911 0.945
O 0.543 0.570 0.171
O 0.900 0.405 0.066
O 0.438 0.420 0.822
O 0.083 0.585 0.928
O 0.391 0.413 0.049
O 0.593 0.577 0.945
O 0.208 0.235 0.171
O 0.567 0.071 0.066
O 0.107 0.091 0.823
O 0.748 0.252 0.929
O 0.057 0.079 0.049
O 0.259 0.244 0.946
Mo has 5 O at 1.67–2.16 Å, not counting any longer bonds.
By those neighbours, the Mo polyhedra share corners with one another and form sheets; no two Xe share an anion. All the bonds between cations and anions together form isolated groups and sheets.

A calculation below may use another cell or other axes, or relax the structure again.

## Magnetism of MoXeO3, polymorph S112

These runs look for the magnetic ground state. They fix a Hubbard U, try several fillings of the open shells, and go on to compare spin orders where there are any to compare.

Starting structure, polymorph S112, as r²SCAN+rVV10 relaxed it
atoms  volume (Å³ an atom)
30     25.518

Our DFT code, linear response in r²SCAN+U, polymorph S112, in a first state, with U in = Mo 4.0 eV, cell repeated 2×1×1
Crystal: 60 atoms, lattice volume = 1531.108 Å³
Mo (atom 18 and its equivalents): n₀ = 3.8594, χ₀ = -0.4738 eV⁻¹, χ = -0.1703 eV⁻¹, U = 3.763 eV
Mo (atom 19 and its equivalents): n₀ = 3.8607, χ₀ = -0.4741 eV⁻¹, χ = -0.1704 eV⁻¹, U = 3.762 eV
Mo (atom 20 and its equivalents): n₀ = 3.8596, χ₀ = -0.4735 eV⁻¹, χ = -0.1704 eV⁻¹, U = 3.757 eV
Mo (atom 21 and its equivalents): n₀ = 3.8599, χ₀ = -0.4731 eV⁻¹, χ = -0.1704 eV⁻¹, U = 3.756 eV
Mo (atom 22 and its equivalents): n₀ = 3.8612, χ₀ = -0.4740 eV⁻¹, χ = -0.1704 eV⁻¹, U = 3.759 eV
Mo (atom 23 and its equivalents): n₀ = 3.8597, χ₀ = -0.4741 eV⁻¹, χ = -0.1703 eV⁻¹, U = 3.763 eV

U by element, polymorph S112. The U used comes from the state before the last search, as the mean over that element's sites, and the last column is how far it moves when recalculated in that search's lowest state
element  U used (eV)  from             change (eV)
Mo       3.76         linear response  no usable value

Occupation-matrix control in r²SCAN+U, polymorph S112, Mo with 2 electrons: 12 of 12 starts converged, and the lowest 12 end within 1 meV an ion of each other
above lowest (eV an ion)  gap (eV)  moments (μB)
0.0000                    1.75      Mo |m| 0.00 to 0.00

Our DFT code, U-ramping in r²SCAN+U, polymorph S112 (some columns)
ramp step   1: up U = 0.0000 eV  F+E_penalty+E_count = -72524.59327234 eV  (n_scf = 21, accepted)
ramp step   2: up U = 0.2500 eV  F+E_penalty+E_count = -72522.80665423 eV  (n_scf = 10, accepted)
ramp step   3: up U = 0.5000 eV  F+E_penalty+E_count = -72521.02093078 eV  (n_scf = 10, accepted)
ramp step   4: up U = 1.0000 eV  F+E_penalty+E_count = -72517.45223441 eV  (n_scf = 11, accepted)
ramp step   5: up U = 1.5000 eV  F+E_penalty+E_count = -72513.88732166 eV  (n_scf = 11, accepted)
ramp step   6: up U = 2.2500 eV  F+E_penalty+E_count = -72508.54737184 eV  (n_scf = 11, accepted)
ramp step   7: up U = 3.0000 eV  F+E_penalty+E_count = -72503.21680867 eV  (n_scf = 11, accepted)
ramp step   8: up U = 3.7500 eV  F+E_penalty+E_count = -72497.89622883 eV  (n_scf = 12, accepted)
ramp step   9: up U = 3.7600 eV  F+E_penalty+E_count = -72497.82535813 eV  (n_scf = 6, accepted)

The routes to the ground state at that U, polymorph S112. Each is named for its start, which the run is free to leave. The fillings tried have the nominal charge's count of electrons, or one within an electron of it. Where none of them beat the state that the search began with, an element's lowest filling is that state's
route                          E (eV)        gap (eV)  moments (μB)
lowest of all                  -72497.82536  1.749     Mo +0.00,+0.00,+0.00,+0.00,+0.00,+0.00
each element's lowest filling  -72497.82535  1.749     Mo +0.00,+0.00,+0.00,+0.00,+0.00,+0.00
Our code's search              -72497.82536  1.75      Mo +0.00,+0.00,+0.00,+0.00,+0.00,+0.00
U-ramping                      -72497.82536  1.749     Mo +0.00,+0.00,-0.00,+0.00,-0.00,-0.00

### Limits

An order is the lowest only among the collinear ones that were tried, and on the one state of the open shells that they started from. Any temperature is for classical spins with fitted couplings. For an open f shell that isn't half filled, those leave out the shell's large anisotropy, and the temperature is no prediction.

## Charges and bonding of MoXeO3 in polymorph S112

It is one ordered structure, in space group P1.

Bader's analysis divides space at the surfaces across which the electron density has no gradient, so that each nucleus has a basin. The basins were found in the density of all electrons, rebuilt from the projector-augmented waves, with the weights of Yu and Trinkle in critic2. The smooth valence density was then added up in them, since a grid can't resolve the cusps at the nuclei.

The cell has 30 atoms, and these vectors in Å, which fix the axes x, y and z and all fractional coordinates: a₁ = (5.3324, 0.0279, -0.0029); a₂ = (2.1651, 8.0060, -0.0122); a₃ = (1.6674, 0.0285, 17.9568). The density is that of r²SCAN+rVV10 in VASP at 600 eV, on a 4×2×1 mesh of k-points, and is tabulated on a grid of 80×120×270 points.

```
       N       E                     dE             d eps       ncg     rms          rms(c)
DAV:   1    -0.453883755693E+03   -0.45388E+03   -0.66819E+00  2608   0.158E+01    0.582E+00
DAV:   2    -0.453444903273E+03    0.43885E+00   -0.34236E+00  2984   0.164E+01    0.494E+00
DAV:   3    -0.453113406779E+03    0.33150E+00   -0.53948E-01  2968   0.640E+00    0.109E+00
DAV:   4    -0.453122061419E+03   -0.86546E-02   -0.13578E-01  2656   0.161E+00    0.424E-01
DAV:   5    -0.453123020179E+03   -0.95876E-03   -0.68245E-03  2832   0.521E-01    0.230E-01
DAV:   6    -0.453123057251E+03   -0.37072E-04   -0.11217E-03  2696   0.223E-01    0.868E-02
DAV:   7    -0.453123091851E+03   -0.34600E-04   -0.39736E-04  2736   0.128E-01    0.320E-02
DAV:   8    -0.453123107798E+03   -0.15947E-04   -0.34385E-05  1864   0.503E-02    0.177E-02
DAV:   9    -0.453123121198E+03   -0.13401E-04   -0.15997E-05  1296   0.307E-02    0.847E-03
DAV:  10    -0.453123126145E+03   -0.49464E-05   -0.11379E-05  1168   0.205E-02
   1 F= -.45312313E+03 E0= -.45312313E+03  d E =-.421662E-54
```

This is critic2's table, with the atoms in order of atomic number. Volumes are in bohr³, each of 0.14818 Å³. The last column has the valence electrons in each basin, and the columns cp, ncp and mult, which label the sites, aren't used. Nor are Pop and Lap, the sums of the whole density and its Laplacian, which the cusps spoil.

```
* Integrated atomic properties
# Integrable properties 1 to 4
# Id   cp   ncp   Name  Z   mult     Volume            Pop             Lap          electrons
  1    1    1      O    8   --   1.51732378E+02  8.69989288E+00 -8.26304410E-01  6.71673840E+00
  2    2    2      O    8   --   9.75547125E+01  8.91972060E+00  1.19340692E-01  6.95702183E+00
  3    3    3      O    8   --   1.49501220E+02  8.76474711E+00 -8.43902077E-01  6.71629280E+00
  4    4    4      O    8   --   9.83804867E+01  8.92245158E+00  1.32230168E-01  6.95614601E+00
  5    5    5      O    8   --   8.55918376E+01  9.10594286E+00  4.55058951E-01  7.11889005E+00
  6    6    6      O    8   --   8.59986786E+01  9.11985763E+00  4.57627036E-01  7.12098478E+00
  7    7    7      O    8   --   1.52805654E+02  8.67623840E+00 -2.99932633E-01  6.71446631E+00
  8    8    8      O    8   --   9.75265364E+01  8.94924436E+00 -2.94699959E-02  6.95655337E+00
  9    9    9      O    8   --   1.50469770E+02  8.71586605E+00 -3.80273838E+00  6.71480168E+00
  10   10   10     O    8   --   9.73820773E+01  8.92535989E+00 -5.96712813E-01  6.95668222E+00
  11   11   11     O    8   --   8.62105027E+01  9.09721832E+00  1.06743833E+00  7.11778769E+00
  12   12   12     O    8   --   8.62783287E+01  9.10916130E+00 -4.47416280E-01  7.11723613E+00
  13   13   13     O    8   --   1.48205228E+02  8.70456438E+00  1.05810340E-01  6.71653384E+00
  14   14   14     O    8   --   9.86598822E+01  8.93957065E+00 -2.68198521E-01  6.95695935E+00
  15   15   15     O    8   --   1.50689271E+02  8.70289249E+00 -2.77519717E-01  6.71565812E+00
  16   16   16     O    8   --   9.80241493E+01  8.97639389E+00 -6.91693440E-01  6.95802856E+00
  17   17   17     O    8   --   8.62288710E+01  9.09394547E+00  3.54261882E-01  7.12129853E+00
  18   18   18     O    8   --   8.57785378E+01  9.08289579E+00  1.54712593E+00  7.11956130E+00
  19   19   19     Mo   42  --   6.46402730E+01  3.78801628E+01  2.24522092E-01  1.12225849E+01
  20   20   20     Mo   42  --   6.45691058E+01  3.77809019E+01  1.49605800E-01  1.12234804E+01
  21   21   21     Mo   42  --   6.46844904E+01  4.34443861E+01  3.04132729E+00  1.12236294E+01
  22   22   22     Mo   42  --   6.46879059E+01  3.76436854E+01 -2.33430936E-01  1.12237874E+01
  23   23   23     Mo   42  --   6.45556722E+01  3.78673663E+01  4.72578182E-02  1.12244695E+01
  24   24   24     Mo   42  --   6.46116830E+01  3.76295281E+01 -2.52186496E-01  1.12230708E+01
  25   25   25     Xe   54  --   4.60201331E+02  5.22123714E+01  4.42763336E-01  7.98208132E+00
  26   26   26     Xe   54  --   4.55006783E+02  5.33501874E+01 -1.01266603E+00  8.00018278E+00
  27   27   27     Xe   54  --   4.09253971E+02  5.93560114E+01 -4.46678255E-01  7.97187253E+00
  28   28   28     Xe   54  --   4.72729872E+02  5.24529605E+01  1.49840390E+00  7.97571679E+00
  29   29   29     Xe   54  --   5.16383633E+02  5.87946040E+01  7.48061739E-01  7.99897398E+00
  30   30   30     Xe   54  --   4.57871279E+02  7.09177439E+01 -3.61985333E-01  7.97850819E+00
------------------------------------------------------------------------------------------------
  Sum                            5.16621412E+03  7.39835873E+02  5.57032198E-12  2.39999999E+02
```

critic2 took 6.7 s, reading the grids included, with 16 threads (Intel(R) Xeon(R) Processor).

The basins hold 240.000 of the cell's 240 valence electrons, and fill 765.55 of its 765.55 Å³. An atom's charge is the valence count that the calculation gives it, less the electrons N in its basin. Its radius is that of a sphere of the basin's volume.

| Site | Atoms | Fractional position | Valence | N | Charge (e) | Volume (Å³) | Radius (Å) |
| --- | --- | --- | --- | --- | --- | --- | --- |
| Mo1 | 1 | 0.719 0.769 0.915 | 14 | 11.223 | +2.777 | 9.58 | 1.32 |
| Mo2 | 1 | 0.932 0.886 0.078 | 14 | 11.223 | +2.777 | 9.57 | 1.32 |
| Mo3 | 1 | 0.385 0.435 0.915 | 14 | 11.224 | +2.776 | 9.59 | 1.32 |
| Mo4 | 1 | 0.598 0.555 0.079 | 14 | 11.224 | +2.776 | 9.59 | 1.32 |
| Mo5 | 1 | 0.052 0.103 0.916 | 14 | 11.225 | +2.775 | 9.57 | 1.32 |
| Mo6 | 1 | 0.265 0.221 0.079 | 14 | 11.223 | +2.777 | 9.57 | 1.32 |
| Xe1 | 1 | 0.991 0.629 0.322 | 8 | 7.982 | +0.018 | 68.19 | 2.53 |
| Xe2 | 1 | 0.503 0.473 0.499 | 8 | 8.000 | 0.000 | 67.43 | 2.52 |
| Xe3 | 1 | 0.677 0.207 0.299 | 8 | 7.972 | +0.028 | 60.65 | 2.44 |
| Xe4 | 1 | 0.311 0.793 0.687 | 8 | 7.976 | +0.024 | 70.05 | 2.56 |
| Xe5 | 1 | 0.198 0.024 0.471 | 8 | 7.999 | +0.001 | 76.52 | 2.63 |
| Xe6 | 1 | 0.989 0.375 0.681 | 8 | 7.979 | +0.021 | 67.85 | 2.53 |
| O1 | 1 | 0.878 0.895 0.171 | 6 | 6.717 | -0.717 | 22.48 | 1.75 |
| O2 | 1 | 0.235 0.738 0.064 | 6 | 6.957 | -0.957 | 14.46 | 1.51 |
| O3 | 1 | 0.775 0.756 0.822 | 6 | 6.716 | -0.716 | 22.15 | 1.74 |
| O4 | 1 | 0.417 0.918 0.928 | 6 | 6.956 | -0.956 | 14.58 | 1.52 |
| O5 | 1 | 0.724 0.745 0.047 | 6 | 7.119 | -1.119 | 12.68 | 1.45 |
| O6 | 1 | 0.926 0.911 0.945 | 6 | 7.121 | -1.121 | 12.74 | 1.45 |
| O7 | 1 | 0.543 0.570 0.171 | 6 | 6.715 | -0.715 | 22.64 | 1.76 |
| O8 | 1 | 0.900 0.405 0.066 | 6 | 6.957 | -0.957 | 14.45 | 1.51 |
| O9 | 1 | 0.438 0.420 0.822 | 6 | 6.715 | -0.715 | 22.30 | 1.75 |
| O10 | 1 | 0.083 0.585 0.928 | 6 | 6.957 | -0.957 | 14.43 | 1.51 |
| O11 | 1 | 0.391 0.413 0.049 | 6 | 7.118 | -1.118 | 12.78 | 1.45 |
| O12 | 1 | 0.593 0.577 0.945 | 6 | 7.117 | -1.117 | 12.79 | 1.45 |
| O13 | 1 | 0.208 0.235 0.171 | 6 | 6.716 | -0.716 | 21.96 | 1.74 |
| O14 | 1 | 0.567 0.071 0.066 | 6 | 6.957 | -0.957 | 14.62 | 1.52 |
| O15 | 1 | 0.107 0.091 0.823 | 6 | 6.716 | -0.716 | 22.33 | 1.75 |
| O16 | 1 | 0.748 0.252 0.929 | 6 | 6.958 | -0.958 | 14.53 | 1.51 |
| O17 | 1 | 0.057 0.079 0.049 | 6 | 7.121 | -1.121 | 12.78 | 1.45 |
| O18 | 1 | 0.259 0.244 0.946 | 6 | 7.120 | -1.120 | 12.71 | 1.45 |

For an error bar the charges were found again in r²SCAN with lighter settings: 500 eV, a 3×2×1 mesh, a grid of 64×100×216 points and no rVV10.

```
* Integrated atomic properties
# Integrable properties 1 to 4
# Id   cp   ncp   Name  Z   mult     Volume            Pop             Lap          electrons
  1    1    1      O    8   --   1.51898676E+02  8.68994930E+00  1.34381886E+00  6.71189679E+00
  2    2    2      O    8   --   9.75641665E+01  9.11862206E+00  3.48476585E-01  6.95378323E+00
  3    3    3      O    8   --   1.48785780E+02  8.60401921E+00 -1.33457677E-01  6.71025852E+00
  4    4    4      O    8   --   9.85999971E+01  8.88824781E+00 -1.30875519E-01  6.95285358E+00
  5    5    5      O    8   --   8.56517623E+01  9.04663081E+00 -5.69806613E-01  7.11739515E+00
  6    6    6      O    8   --   8.60585141E+01  9.16844311E+00 -1.22278353E+00  7.11949248E+00
  7    7    7      O    8   --   1.51825904E+02  8.90173212E+00  1.09859453E+00  6.70892290E+00
  8    8    8      O    8   --   9.75036228E+01  8.87344063E+00 -1.73264829E+00  6.95334705E+00
  9    9    9      O    8   --   1.49655726E+02  8.74736693E+00 -2.17963712E-01  6.70874874E+00
  10   10   10     O    8   --   9.73345887E+01  8.85144462E+00  3.88344354E-02  6.95342087E+00
  11   11   11     O    8   --   8.62549519E+01  9.07481739E+00  2.53949038E+00  7.11614883E+00
  12   12   12     O    8   --   8.63443127E+01  9.19887357E+00 -7.69026984E-03  7.11557075E+00
  13   13   13     O    8   --   1.47284100E+02  8.68079559E+00  5.15804380E+00  6.71102802E+00
  14   14   14     O    8   --   9.82586218E+01  8.90615390E+00 -3.38509217E+00  6.95353039E+00
  15   15   15     O    8   --   1.50388913E+02  8.86670506E+00  2.24962800E-01  6.71079335E+00
  16   16   16     O    8   --   9.82333588E+01  8.94109911E+00 -4.65534466E-01  6.95481421E+00
  17   17   17     O    8   --   8.63861209E+01  9.05165124E+00 -4.31905990E+00  7.11984882E+00
  18   18   18     O    8   --   8.58623016E+01  9.01715343E+00  2.85840671E+00  7.11813821E+00
  19   19   19     Mo   42  --   6.48635955E+01  3.77766463E+01  6.77946445E-01  1.12328094E+01
  20   20   20     Mo   42  --   6.48341252E+01  3.75378605E+01  2.92721658E-01  1.12329888E+01
  21   21   21     Mo   42  --   6.49228375E+01  3.71671911E+01 -1.61408894E-01  1.12341047E+01
  22   22   22     Mo   42  --   6.49291443E+01  3.76996029E+01 -5.29069824E-01  1.12335047E+01
  23   23   23     Mo   42  --   6.48123592E+01  3.76089568E+01  2.18027075E-02  1.12339861E+01
  24   24   24     Mo   42  --   6.48843851E+01  6.95478344E+01 -6.38476524E-01  1.12327153E+01
  25   25   25     Xe   54  --   4.59845525E+02  5.05736755E+01 -1.56681953E-01  7.98284641E+00
  26   26   26     Xe   54  --   4.55527334E+02  5.28844350E+01  7.80960281E-01  8.00025796E+00
  27   27   27     Xe   54  --   4.10245947E+02  5.14085820E+01 -6.64669307E-01  7.97221202E+00
  28   28   28     Xe   54  --   4.73197846E+02  5.15169314E+01 -1.06669482E-01  7.97614209E+00
  29   29   29     Xe   54  --   5.15713878E+02  5.07557210E+01 -1.01428609E+00  7.99929396E+00
  30   30   30     Xe   54  --   4.57928192E+02  5.21126569E+01  6.58875244E-02  7.97900914E+00
  31    --   --    ??   --  --   6.17532026E-01  1.36947276E-04  6.22751483E-03  1.37319020E-04
------------------------------------------------------------------------------------------------
  Sum                            5.16621412E+03  7.27217377E+02 -7.33755938E-12  2.40000000E+02
```

critic2 took 4.2 s, reading the grids included, with 16 threads (AMD EPYC).

Then they were found with those settings in the hybrid HSE06.

```
       N       E                     dE             d eps       ncg     rms          rms(c)
DAV:   1    -0.251562895457E+03   -0.25156E+03   -0.58469E+00  1492   0.125E+01    0.539E+00
DAV:   2    -0.251575860220E+03   -0.12965E-01   -0.23962E-01  1736   0.366E+00    0.394E+00
DAV:   3    -0.251549143984E+03    0.26716E-01   -0.46370E-02  1708   0.121E+00    0.296E+00
DAV:   4    -0.251543244922E+03    0.58991E-02   -0.14063E-02  1676   0.631E-01    0.221E+00
DAV:   5    -0.251539428629E+03    0.38163E-02   -0.56953E-03  1336   0.425E-01    0.163E+00
DAV:   6    -0.251538186023E+03    0.12426E-02   -0.26378E-03   980   0.265E-01    0.120E+00
DAV:   7    -0.251537641835E+03    0.54419E-03   -0.79660E-04   680   0.160E-01    0.891E-01
DAV:   8    -0.251537402450E+03    0.23939E-03   -0.58347E-04   604   0.103E-01    0.661E-01
DAV:   9    -0.251537308170E+03    0.94280E-04   -0.25112E-04   596   0.102E-01    0.489E-01
DAV:  10    -0.251537252692E+03    0.55478E-04   -0.17221E-04   596   0.758E-02    0.362E-01
DAV:  11    -0.251537231090E+03    0.21602E-04   -0.11246E-04   596   0.657E-02    0.267E-01
DAV:  12    -0.251537219025E+03    0.12065E-04   -0.78030E-05   596   0.518E-02    0.197E-01
DAV:  13    -0.251537212611E+03    0.64131E-05   -0.50328E-05   584   0.412E-02    0.145E-01
DAV:  14    -0.251537207566E+03    0.50451E-05   -0.35021E-05   584   0.335E-02
   1 F= -.25153721E+03 E0= -.25153721E+03  d E =-.112583E-13
```

```
* Integrated atomic properties
# Integrable properties 1 to 4
# Id   cp   ncp   Name  Z   mult     Volume            Pop             Lap          electrons
  1    1    1      O    8   --   1.52474330E+02  8.70217652E+00  1.38733754E+00  6.72456536E+00
  2    2    2      O    8   --   9.76314235E+01  9.13783572E+00  3.99485878E-01  6.97337719E+00
  3    3    3      O    8   --   1.49409773E+02  8.61601272E+00 -1.25643226E-01  6.72266094E+00
  4    4    4      O    8   --   9.82802847E+01  8.90747422E+00 -1.51053523E-01  6.97236634E+00
  5    5    5      O    8   --   8.56854144E+01  9.07352667E+00 -6.82441975E-01  7.14428890E+00
  6    6    6      O    8   --   8.61190988E+01  9.19547897E+00 -1.22245843E+00  7.14660776E+00
  7    7    7      O    8   --   1.52467492E+02  8.91399812E+00  1.18136032E+00  6.72166682E+00
  8    8    8      O    8   --   9.76327315E+01  8.89279188E+00 -1.52350399E+00  6.97301276E+00
  9    9    9      O    8   --   1.50275412E+02  8.75950995E+00 -1.96719129E-01  6.72115855E+00
  10   10   10     O    8   --   9.74658802E+01  8.87095168E+00  3.85761842E-02  6.97316087E+00
  11   11   11     O    8   --   8.63343257E+01  9.10183499E+00  1.70804004E+00  7.14322272E+00
  12   12   12     O    8   --   8.64293141E+01  9.22598605E+00 -6.09877542E-02  7.14280913E+00
  13   13   13     O    8   --   1.47929151E+02  8.69346400E+00  5.77061635E+00  6.72378333E+00
  14   14   14     O    8   --   9.83547902E+01  8.92555465E+00 -3.17283906E+00  6.97312124E+00
  15   15   15     O    8   --   1.50903237E+02  8.87862629E+00  2.79219495E-01  6.72319800E+00
  16   16   16     O    8   --   9.83110532E+01  8.96046264E+00 -4.54879204E-01  6.97450445E+00
  17   17   17     O    8   --   8.64432006E+01  9.07867363E+00 -4.95879791E+00  7.14688096E+00
  18   18   18     O    8   --   8.58516895E+01  9.04417864E+00  3.30954530E+00  7.14518970E+00
  19   19   19     Mo   42  --   6.44051456E+01  3.77175442E+01  7.76417501E-01  1.11739557E+01
  20   20   20     Mo   42  --   6.43662515E+01  3.74782565E+01  2.24976229E-01  1.11734585E+01
  21   21   21     Mo   42  --   6.44639322E+01  3.71076453E+01 -1.27115868E-01  1.11750980E+01
  22   22   22     Mo   42  --   6.44658120E+01  3.76402070E+01 -6.60562923E-01  1.11741468E+01
  23   23   23     Mo   42  --   6.43432134E+01  3.75496690E+01 -9.92856691E-02  1.11747465E+01
  24   24   24     Mo   42  --   6.44231426E+01  6.94882826E+01 -4.69093823E-01  1.11733303E+01
  25   25   25     Xe   54  --   4.59576403E+02  5.05748830E+01 -1.39449772E-01  7.98334920E+00
  26   26   26     Xe   54  --   4.55218423E+02  5.28844946E+01  7.76980655E-01  7.99846300E+00
  27   27   27     Xe   54  --   4.09678182E+02  5.14101832E+01 -8.16553049E-01  7.97325387E+00
  28   28   28     Xe   54  --   4.72957183E+02  5.15184517E+01 -1.17222765E-01  7.97696717E+00
  29   29   29     Xe   54  --   5.15723803E+02  5.07562746E+01 -1.01952066E+00  7.99774221E+00
  30   30   30     Xe   54  --   4.57486104E+02  5.21139303E+01  1.01780400E-01  7.97967961E+00
  31    --   --    ??   --  --   6.29030289E-01  1.29271733E-04  6.04943427E-03  1.31624690E-04
  32    --   --    ??   --  --   4.78893230E-01  1.00510832E-04  3.77434141E-02  1.02390231E-04
------------------------------------------------------------------------------------------------
  Sum                            5.16621412E+03  7.27218589E+02  7.05221298E-12  2.40000000E+02
```

The error bar is the root of the sum of the squares of the two changes in each element's mean. It covers the settings and the choice between these two functionals, and not the choice of how to divide space.

| Element | First run (e) | Lighter settings (e) | HSE06 (e) | ± |
| --- | --- | --- | --- | --- |
| Mo | +2.776 | +2.767 | +2.826 | 0.060 |
| Xe | +0.015 | +0.015 | +0.015 | 0.000 |
| O | -0.931 | -0.927 | -0.947 | 0.020 |

Hirshfeld's rule divides space otherwise. It shares the density at each point among the atoms in proportion to their free, neutral densities, and usually gives smaller charges. Here it was applied to the smooth valence density of the first run.

```
* Integrated atomic properties
# Integrable properties 1 to 4
# Id   cp   ncp   Name  Z   mult     Volume            Pop             Lap          electrons
  1    1    1      O    8   --   1.05579986E+02  8.22336340E+00 -1.27911552E+00  6.23656816E+00
  2    2    2      O    8   --   6.47707182E+01  8.26836511E+00 -1.89400901E+00  6.30357533E+00
  3    3    3      O    8   --   1.06355199E+02  8.29014865E+00 -1.26947350E+00  6.23811940E+00
  4    4    4      O    8   --   6.52295271E+01  8.27196072E+00 -1.89223322E+00  6.30357311E+00
  5    5    5      O    8   --   5.60269666E+01  8.33605566E+00 -2.20897316E+00  6.34787074E+00
  6    6    6      O    8   --   5.61516154E+01  8.34888266E+00 -2.21301302E+00  6.34889260E+00
  7    7    7      O    8   --   1.08985853E+02  8.20205865E+00 -1.25422283E+00  6.23672188E+00
  8    8    8      O    8   --   6.49463764E+01  8.29843589E+00 -1.89524765E+00  6.30365423E+00
  9    9    9      O    8   --   1.07450963E+02  8.24164032E+00 -1.26481695E+00  6.23700715E+00
  10   10   10     O    8   --   6.48631275E+01  8.27435628E+00 -1.89664500E+00  6.30359768E+00
  11   11   11     O    8   --   5.62598405E+01  8.32867689E+00 -2.20279883E+00  6.34810583E+00
  12   12   12     O    8   --   5.62942326E+01  8.34103484E+00 -2.20532919E+00  6.34797382E+00
  13   13   13     O    8   --   1.05386888E+02  8.22981816E+00 -1.26574566E+00  6.23818794E+00
  14   14   14     O    8   --   6.53233002E+01  8.28862294E+00 -1.89364344E+00  6.30392866E+00
  15   15   15     O    8   --   1.05137841E+02  8.22718091E+00 -1.27980089E+00  6.23629282E+00
  16   16   16     O    8   --   6.49787294E+01  8.32453360E+00 -1.90266924E+00  6.30408299E+00
  17   17   17     O    8   --   5.62531855E+01  8.32297322E+00 -2.20776581E+00  6.34921293E+00
  18   18   18     O    8   --   5.60911633E+01  8.31267233E+00 -2.20706687E+00  6.34821406E+00
  19   19   19     Mo   42  --   1.77925056E+02  3.97862612E+01  5.36694479E+00  1.31352040E+01
  20   20   20     Mo   42  --   1.80774564E+02  3.96852382E+01  5.35247156E+00  1.31343685E+01
  21   21   21     Mo   42  --   1.76556356E+02  4.53489438E+01  5.36613341E+00  1.31347381E+01
  22   22   22     Mo   42  --   1.77061728E+02  3.95478275E+01  5.35078428E+00  1.31345092E+01
  23   23   23     Mo   42  --   1.80874619E+02  3.97709514E+01  5.35663456E+00  1.31346087E+01
  24   24   24     Mo   42  --   1.77148174E+02  3.95360669E+01  5.35495105E+00  1.31361125E+01
  25   25   25     Xe   54  --   4.49886356E+02  5.22011937E+01  1.33115457E-02  7.97118669E+00
  26   26   26     Xe   54  --   4.54655146E+02  5.33496008E+01 -1.27873242E-03  7.99959216E+00
  27   27   27     Xe   54  --   4.00541198E+02  5.93409226E+01  3.14546337E-02  7.95732854E+00
  28   28   28     Xe   54  --   4.61804747E+02  5.24390938E+01  2.38247256E-02  7.96228222E+00
  29   29   29     Xe   54  --   5.15317180E+02  5.87939653E+01 -1.73840511E-03  7.99833234E+00
  30   30   30     Xe   54  --   4.47583481E+02  7.09050275E+01  1.90763620E-02  7.96615666E+00
------------------------------------------------------------------------------------------------
  Sum                            5.16621412E+03  7.39835873E+02  7.27269356E-11  2.39999999E+02
```

critic2 took 12.8 s, reading the grids included, with 16 threads (Intel(R) Xeon(R) Processor).

| Element | Valence | Mean N | Hirshfeld charge (e) | Bader charge (e) |
| --- | --- | --- | --- | --- |
| Mo | 14 | 13.135 | +0.865 | +2.776 |
| Xe | 8 | 7.976 | +0.024 | +0.015 |
| O | 6 | 6.296 | -0.296 | -0.931 |

The nominal charges are oxidation states that were assumed with the composition, and not calculated, so they need not be this structure's. Against them the mean Bader charges are Mo +2.78 for +4 (69%), Xe +0.02 for +2 (1%) and O -0.93 for -2 (47%).

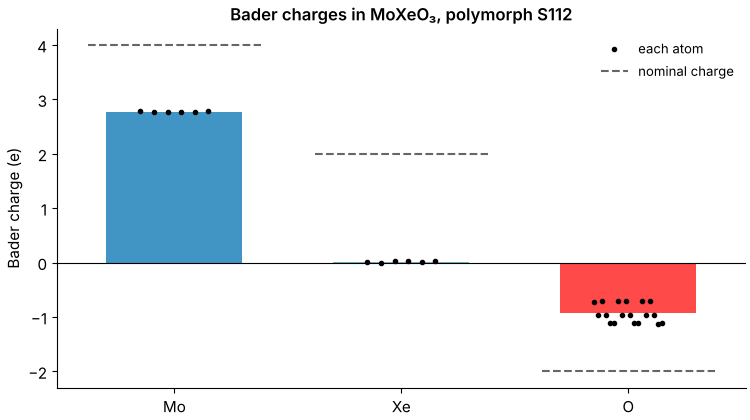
The Bader charge of each atom (dots) and each element's mean (bars), with the assumed nominal charges (dashed).

Neighbours are pairs with no third atom in the sphere that they span, and within 1.2 times either atom's nearest distance, with each distance scaled by the two covalent radii. A contact with under a fifth of the density of the densest one between the same elements is left out, as is one whose line dips twice. Along each pair's straight line the density of all electrons was interpolated, and its least value found. That lies close to the bond critical point of an unbent bond. It is low where closed shells touch, and higher where electrons are shared. Its place divides the distance into two radii.

| Pair | Distance (Å) | In the cell | Least density (e/Å³) | First radius (Å) | Second radius (Å) |
| --- | --- | --- | --- | --- | --- |
| Mo5–O15 | 1.666 | 1 | 2.006 | 0.88 | 0.78 |
| Mo1–O3 | 1.667 | 1 | 2.003 | 0.88 | 0.78 |
| Mo2–O1 | 1.667 | 1 | 2.006 | 0.88 | 0.78 |
| Mo3–O9 | 1.667 | 1 | 2.005 | 0.88 | 0.78 |
| Mo4–O7 | 1.667 | 1 | 2.006 | 0.88 | 0.78 |
| Mo6–O13 | 1.667 | 1 | 2.006 | 0.88 | 0.78 |
| Mo1–O4 | 1.753 | 1 | 1.530 | 0.93 | 0.82 |
| Mo4–O8 | 1.753 | 1 | 1.531 | 0.93 | 0.82 |
| Mo2–O2 | 1.754 | 1 | 1.529 | 0.93 | 0.82 |
| Mo3–O10 | 1.754 | 1 | 1.529 | 0.93 | 0.82 |
| Mo5–O16 | 1.754 | 1 | 1.526 | 0.93 | 0.82 |
| Mo6–O14 | 1.754 | 1 | 1.528 | 0.93 | 0.82 |
| Mo3–O12 | 1.931 | 1 | 0.980 | 1.02 | 0.91 |
| Mo5–O6 | 1.931 | 1 | 0.979 | 1.02 | 0.91 |
| Mo1–O12 | 1.932 | 1 | 0.977 | 1.02 | 0.91 |
| Mo2–O5 | 1.932 | 1 | 0.978 | 1.02 | 0.91 |
| Mo4–O11 | 1.932 | 1 | 0.979 | 1.02 | 0.91 |
| Mo5–O18 | 1.932 | 1 | 0.978 | 1.02 | 0.91 |
| Mo6–O11 | 1.932 | 1 | 0.979 | 1.02 | 0.91 |
| Mo2–O17 | 1.933 | 1 | 0.976 | 1.02 | 0.91 |
| Mo4–O5 | 1.933 | 1 | 0.976 | 1.02 | 0.91 |
| Mo3–O18 | 1.934 | 1 | 0.973 | 1.03 | 0.91 |
| Mo1–O6 | 1.936 | 1 | 0.967 | 1.03 | 0.91 |
| Mo6–O17 | 1.936 | 1 | 0.968 | 1.03 | 0.91 |
| Xe3–O1 | 3.405 | 1 | 0.050 | 1.94 | 1.46 |
| Xe4–O15 | 3.420 | 1 | 0.049 | 1.95 | 1.47 |
| Xe6–O15 | 3.427 | 1 | 0.048 | 1.95 | 1.47 |
| Xe1–O1 | 3.466 | 1 | 0.045 | 1.98 | 1.49 |
| Xe3–O13 | 3.514 | 1 | 0.041 | 2.00 | 1.51 |
| Xe3–O13 | 3.540 | 1 | 0.039 | 2.02 | 1.52 |
| Xe4–O3 | 3.580 | 1 | 0.036 | 2.04 | 1.54 |
| Xe4–O3 | 3.653 | 1 | 0.031 | 2.08 | 1.57 |
| Xe6–O9 | 3.653 | 1 | 0.031 | 2.08 | 1.57 |
| Xe6–O9 | 3.745 | 1 | 0.026 | 2.13 | 1.61 |
| Xe1–O7 | 3.759 | 1 | 0.025 | 2.14 | 1.62 |
| Xe2–Xe3 | 4.171 | 1 | 0.033 | 2.09 | 2.09 |
| Xe2–Xe4 | 4.234 | 1 | 0.030 | 2.12 | 2.12 |
| Xe4–Xe6 | 4.265 | 1 | 0.028 | 2.13 | 2.13 |
| Xe2–Xe6 | 4.280 | 1 | 0.027 | 2.14 | 2.14 |
| Xe4–Xe6 | 4.284 | 1 | 0.027 | 2.14 | 2.14 |
| Xe2–Xe6 | 4.290 | 1 | 0.027 | 2.15 | 2.15 |
| Xe1–Xe3 | 4.301 | 1 | 0.026 | 2.15 | 2.15 |
| Xe3–Xe5 | 4.324 | 1 | 0.025 | 2.16 | 2.16 |
| Xe4–Xe5 | 4.327 | 1 | 0.025 | 2.16 | 2.16 |
| Xe1–Xe2 | 4.328 | 1 | 0.025 | 2.16 | 2.16 |
| Xe1–Xe3 | 4.329 | 1 | 0.025 | 2.16 | 2.16 |
| Xe3–Xe5 | 4.333 | 1 | 0.025 | 2.17 | 2.17 |
| Xe1–Xe2 | 4.346 | 1 | 0.024 | 2.17 | 2.17 |
| Xe2–Xe5 | 4.457 | 1 | 0.020 | 2.23 | 2.23 |
| Xe2–Xe5 | 4.501 | 1 | 0.018 | 2.25 | 2.25 |
| Xe2–Xe5 | 4.503 | 1 | 0.018 | 2.25 | 2.25 |

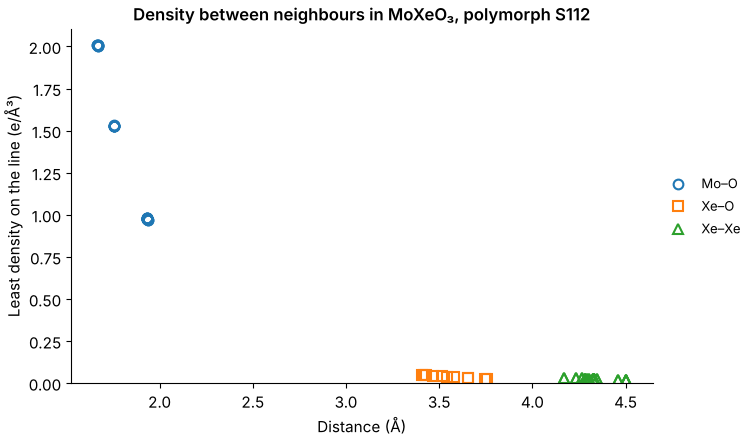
The least electron density on the straight line between each pair of neighbours, against their distance.

This is the density in e/Å³ along the densest contact of each pair of elements, against the share of the way from the first atom to the second.

| Share | Mo–O, 1.67 Å | Xe–O, 3.41 Å | Xe–Xe, 4.17 Å |
| --- | --- | --- | --- |
| 0.15 | 87.7 | 10.5 | 3.94 |
| 0.20 | 22.8 | 2.68 | 1.31 |
| 0.25 | 9.69 | 1.23 | 0.675 |
| 0.30 | 6.58 | 0.719 | 0.342 |
| 0.35 | 4.76 | 0.416 | 0.166 |
| 0.40 | 3.39 | 0.233 | 0.0809 |
| 0.45 | 2.51 | 0.129 | 0.0437 |
| 0.50 | 2.08 | 0.0745 | 0.0334 |
| 0.55 | 2.02 | 0.0522 | 0.0435 |
| 0.60 | 2.26 | 0.0558 | 0.0805 |
| 0.65 | 2.76 | 0.0951 | 0.166 |
| 0.70 | 3.57 | 0.205 | 0.341 |
| 0.75 | 4.7 | 0.48 | 0.674 |
| 0.80 | 6.08 | 1.17 | 1.31 |
| 0.85 | 8.18 | 2.77 | 3.94 |

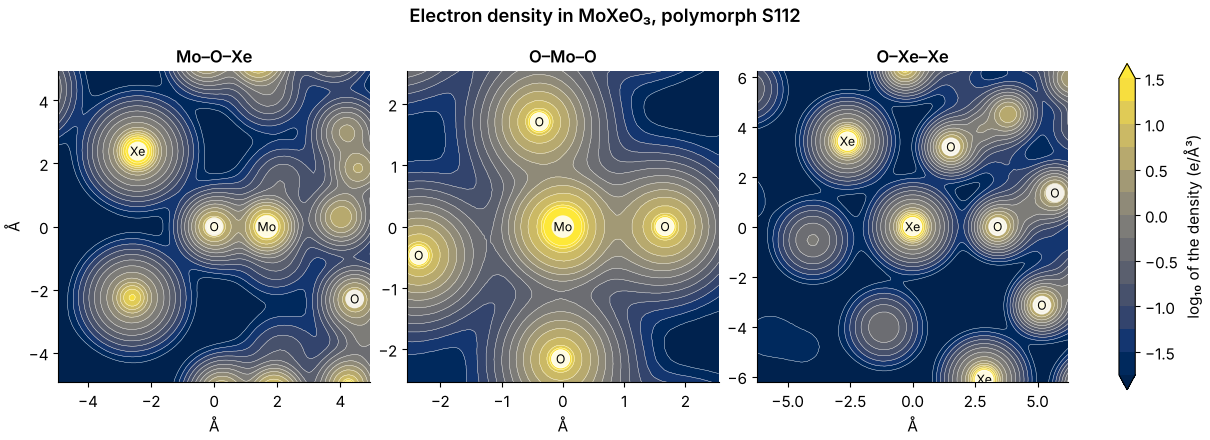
The density of all electrons in planes through Mo–O–Xe, O–Mo–O and O–Xe–Xe, with contours a quarter of a decade apart. Atoms within 0.35 Å of a plane are labelled.

The electron localisation function, ELF, is near 1 where electrons pair, 0.5 in a uniform gas, and near 0 between closed shells. It was found from the smooth valence orbitals on a grid of 32×50×108 points, so it is only qualitative near a nucleus, and means nothing inside the cores. These are its values along the same lines.

| Share | Mo–O | Xe–O | Xe–Xe |
| --- | --- | --- | --- |
| 0.25 | 0.74 | 0.89 | 0.90 |
| 0.30 | 0.75 | 0.90 | 0.85 |
| 0.35 | 0.70 | 0.86 | 0.75 |
| 0.40 | 0.58 | 0.79 | 0.41 |
| 0.45 | 0.46 | 0.57 | 0.07 |
| 0.50 | 0.42 | 0.17 | 0.02 |
| 0.55 | 0.47 | 0.03 | 0.07 |
| 0.60 | 0.59 | 0.03 | 0.41 |
| 0.65 | 0.73 | 0.16 | 0.75 |
| 0.70 | 0.78 | 0.55 | 0.85 |
| 0.75 | 0.74 | 0.78 | 0.90 |

| Pair | Mean ELF where the density is least |
| --- | --- |
| Mo–O | 0.35 |
| Xe–O | 0.02 |
| Xe–Xe | 0.02 |

Its maxima above 0.6 that lie over 0.45 Å from every nucleus mark bonding pairs, lone pairs, or the closed outer shell of an anion or a cation. One this close to a heavy atom can lie inside its core. In a void with almost no density the function is unreliable. Those over 0.5 Å beyond the nearest atom's covalent radius aren't listed. This is the highest beside each site.

| Nearest site | ELF | Fractional position | Distance (Å) | Next nearest | Its distance (Å) |
| --- | --- | --- | --- | --- | --- |
| Xe6 | 0.90 | 0.938 0.480 0.657 | 0.94 | Xe4 | 3.65 |
| Xe4 | 0.90 | 0.156 0.880 0.685 | 0.94 | O15 | 3.03 |
| Xe3 | 0.90 | 0.594 0.120 0.296 | 0.95 | O1 | 3.00 |
| Xe1 | 0.90 | 0.031 0.520 0.343 | 0.95 | Xe3 | 3.73 |
| Xe5 | 0.90 | 0.344 0.000 0.500 | 0.95 | Xe4 | 3.76 |
| Xe2 | 0.90 | 0.500 0.420 0.546 | 0.95 | Xe6 | 3.57 |
| O13 | 0.90 | 0.188 0.240 0.204 | 0.58 | Mo6 | 2.25 |
| O7 | 0.90 | 0.531 0.580 0.204 | 0.59 | Mo4 | 2.26 |
| O1 | 0.90 | 0.875 0.900 0.204 | 0.60 | Mo2 | 2.26 |
| O3 | 0.90 | 0.781 0.760 0.787 | 0.63 | Mo1 | 2.29 |
| O9 | 0.89 | 0.438 0.420 0.787 | 0.64 | Mo3 | 2.30 |
| O15 | 0.89 | 0.125 0.080 0.787 | 0.66 | Mo5 | 2.32 |
| Mo6 | 0.86 | 0.281 0.220 0.046 | 0.59 | O14 | 1.75 |
| Mo3 | 0.86 | 0.375 0.440 0.944 | 0.53 | O10 | 1.74 |
| Mo2 | 0.86 | 0.938 0.880 0.046 | 0.57 | O2 | 1.76 |
| O8 | 0.86 | 0.000 0.360 0.065 | 0.56 | Mo6 | 1.60 |
| O4 | 0.86 | 0.312 0.960 0.926 | 0.57 | Mo5 | 1.59 |
| Mo1 | 0.86 | 0.688 0.780 0.944 | 0.55 | O4 | 1.64 |
| O14 | 0.86 | 0.656 0.020 0.074 | 0.57 | Mo2 | 1.59 |
| O17 | 0.86 | 0.031 0.100 0.019 | 0.58 | Mo5 | 1.85 |
| Mo4 | 0.86 | 0.625 0.540 0.046 | 0.60 | O8 | 1.65 |
| O16 | 0.86 | 0.656 0.300 0.944 | 0.60 | Mo3 | 1.70 |
| O5 | 0.86 | 0.688 0.760 0.019 | 0.57 | Mo1 | 1.87 |
| O18 | 0.86 | 0.250 0.240 0.981 | 0.63 | Mo6 | 1.77 |
| O6 | 0.86 | 0.969 0.880 0.972 | 0.58 | Mo2 | 1.90 |
| O2 | 0.86 | 0.344 0.700 0.065 | 0.58 | Mo4 | 1.59 |
| O11 | 0.86 | 0.344 0.440 0.019 | 0.63 | Mo3 | 1.86 |
| O10 | 0.86 | 0.000 0.640 0.917 | 0.59 | Mo1 | 1.59 |
| Mo5 | 0.86 | 0.031 0.100 0.944 | 0.52 | O16 | 1.73 |
| O12 | 0.86 | 0.625 0.540 0.972 | 0.59 | Mo4 | 1.92 |

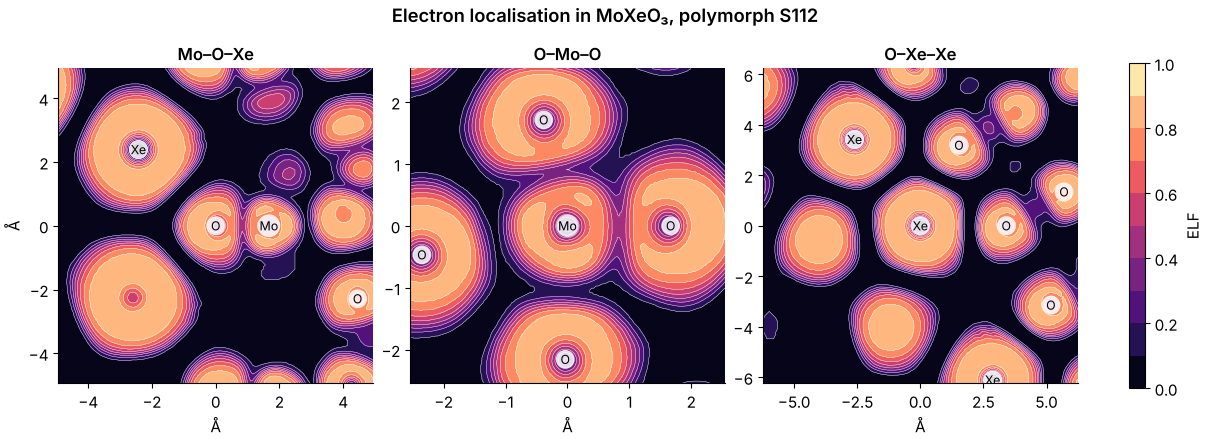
The electron localisation function of the valence electrons in planes through Mo–O–Xe, O–Mo–O and O–Xe–Xe. Atoms within 0.35 Å of a plane are labelled, and values inside their cores mean nothing. Any specks or ragged edges where the density is low are numerical noise.

VASP averages an electron's electrostatic energy in the smooth density over a small sphere round each nucleus. Between atoms of one element, a lower energy tends to bind the core electrons more tightly. It isn't a core level, which also feels exchange and correlation, and the true shape of the atom's own shells inside its sphere. So calculated core levels can split by more or less. These are VASP's values in eV, with the atoms in order of atomic number.

```
 average (electrostatic) potential at core
       1-125.5634       2-125.3073       3-125.5540       4-125.3017       5-125.3938
       6-125.3844       7-125.5661       8-125.3035       9-125.5688      10-125.3047
      11-125.3841      12-125.3840      13-125.5549      14-125.3025      15-125.5654
      16-125.3067      17-125.3808      18-125.3933      19-116.2638      20-116.2615
      21-116.2686      22-116.2658      23-116.2610      24-116.2622      25 -60.3001
      26 -60.2950      27 -60.3146      28 -60.3024      29 -60.3152      30 -60.2987
```

| Site | Energy at the core (eV) | Below the element's mean (eV) | Madelung potential of the Bader charges (V) | Of the nominal charges (V) |
| --- | --- | --- | --- | --- |
| Mo1 | -116.264 | 0.00 | -25.40 | -88.08 |
| Mo2 | -116.261 | 0.00 | -25.39 | -87.87 |
| Mo3 | -116.269 | 0.00 | -25.37 | -88.03 |
| Mo4 | -116.266 | 0.00 | -25.36 | -87.60 |
| Mo5 | -116.261 | 0.00 | -25.37 | -88.37 |
| Mo6 | -116.262 | 0.00 | -25.39 | -87.42 |
| Xe1 | -60.300 | 0.00 | -2.26 | +8.40 |
| Xe2 | -60.295 | -0.01 | – | +32.98 |
| Xe3 | -60.315 | +0.01 | -2.25 | +2.72 |
| Xe4 | -60.302 | 0.00 | -2.26 | +2.46 |
| Xe5 | -60.315 | +0.01 | -2.10 | +31.32 |
| Xe6 | -60.299 | -0.01 | -2.26 | +4.56 |
| O1 | -125.563 | +0.15 | +11.63 | -0.20 |
| O2 | -125.307 | -0.11 | +16.27 | -21.21 |
| O3 | -125.554 | +0.14 | +11.64 | -0.67 |
| O4 | -125.302 | -0.12 | +16.23 | -21.38 |
| O5 | -125.394 | -0.02 | +19.02 | -21.35 |
| O6 | -125.384 | -0.03 | +19.03 | -21.48 |
| O7 | -125.566 | +0.15 | +11.62 | +0.14 |
| O8 | -125.303 | -0.11 | +16.26 | -20.64 |
| O9 | -125.569 | +0.15 | +11.63 | -0.69 |
| O10 | -125.305 | -0.11 | +16.26 | -21.14 |
| O11 | -125.384 | -0.03 | +18.98 | -20.96 |
| O12 | -125.384 | -0.03 | +18.97 | -21.29 |
| O13 | -125.555 | +0.14 | +11.64 | +0.69 |
| O14 | -125.302 | -0.12 | +16.24 | -20.75 |
| O15 | -125.565 | +0.15 | +11.63 | -1.38 |
| O16 | -125.307 | -0.11 | +16.28 | -21.42 |
| O17 | -125.381 | -0.04 | +19.03 | -21.03 |
| O18 | -125.393 | -0.02 | +19.03 | -21.57 |

The Madelung potentials are Ewald sums over point charges at the other nuclei. A higher one binds electrons more tightly, but it leaves out the atom's own charge and the shapes of its neighbours, so it need not follow small shifts. Their energy, E = ½ Σ qV, is -11.57 eV per atom with the Bader charges and -23.87 with the nominal ones.

## Thermal conductivity of the lattice of polymorph S112

The phonons here are calculated in the learned interatomic potential that was used for the structure search.

Phonons carry heat in two ways. Each mode travels as a particle until it is scattered, which gives κ = Σ c·v·v·τ/V from its heat capacity c, group velocity v and lifetime τ. Where branches lie closer together than their widths, heat also passes between them like a wave. That second part, the coherence, comes from the terms of the Green–Kubo formula that join two different branches at one wave vector, each weighted by a Lorentzian of their difference in frequency with the sum of their widths. It is negligible in simple crystals, but its share grows with temperature, and it can dominate in large or soft cells. Both need the modes' widths, and so the cubic part of the energy.

### Polymorph S112

The structure (30 atoms in the primitive cell) is at rest in the potential, and its harmonic constants come from a supercell of 1440 atoms.

#### How anharmonic it is

Six supercells were drawn at each temperature from the harmonic phonons' own distribution of displacements, with zero-point motion and without modes under 0.3 THz. The measure is the rms of the force that the harmonic constants miss, over the rms of the whole force. The test's supercell is smaller than the phonons', and has harmonic constants of its own. Perturbation theory is taken here to be rough where that passes 0.4.

| T (K) | All atoms | O | Mo | Xe |
| --- | --- | --- | --- | --- |
| 100 | 0.183 | 0.172 | 0.193 | 0.527 |
| 300 | 0.302 | 0.290 | 0.291 | 0.797 |
| 600 | 0.483 | 0.423 | 0.415 | 0.953 |

#### Third-order force constants

Each atom of the primitive cell was moved by ±0.03 Å along each axis, together with each atom within 5.72 Å of it, in a supercell of 150 atoms. That took 45,936 supercells. From the force F on a third atom, Φ = −[F(+,+) − F(+,−) − F(−,+) + F(−,−)]/(4h²), where h is the step. The constants were kept for the 32,178 ordered sets of three atoms, the first in the primitive cell, that all lie within that range of one another. They should not depend on the order of the three, and averaging over the orders changed them by 0.22%. They should also sum to zero over any one atom, since moving the whole crystal costs nothing. The cut-off breaks that rule slightly, and restoring it changed them by 0.82%.

#### Widths

A mode decays into two others, or merges with one, at a rate given by the golden rule, and its width is that rate over 2π. The sum runs over a mesh of 180 wave vectors, of which 92 are distinct, with tetrahedra for the conservation of energy. Natural isotopes add a width that doesn't depend on temperature. Widths here are full widths in THz, and a lifetime is τ = 1/(2π × width). These are the optical modes at Γ. The rule fails for a mode that is wider than its frequency, and overstates the isotopes' width in a flat branch. No separate long-range electric term is added to the phonons, so the splitting of longitudinal from transverse optical modes is missing at Γ and rough near it.

| Mode | THz | Width at 100 K | 300 K | 600 K | From isotopes | Lifetime at 300 K (ps) |
| --- | --- | --- | --- | --- | --- | --- |
| 4 | 0.21 | 0.1389 | overdamped | overdamped | 0.0000 | overdamped |
| 5 | 0.38 | 0.0906 | 0.2731 | overdamped | 0.0002 | 0.582 |
| 6 | 0.43 | 0.1331 | 0.4005 | overdamped | 0.0001 | 0.397 |
| 7 | 0.46 | 0.1403 | 0.4222 | overdamped | 0.0001 | 0.377 |
| 8 | 0.51 | 0.2699 | overdamped | overdamped | 0.0001 | overdamped |
| 9 | 0.59 | 0.0912 | 0.2742 | 0.5486 | 0.0002 | 0.580 |
| 10 | 0.62 | 0.2388 | overdamped | overdamped | 0.0002 | overdamped |
| 11 | 0.70 | 0.5982 | overdamped | overdamped | 0.0004 | overdamped |
| 12 | 0.74 | 0.2409 | 0.7234 | overdamped | 0.0003 | 0.220 |
| 13 | 0.83 | 0.1933 | 0.5804 | overdamped | 0.0007 | 0.274 |
| 14 | 0.90 | 0.1205 | 0.3618 | 0.7237 | 0.0003 | 0.439 |
| 15 | 0.91 | 0.1464 | 0.4395 | 0.8791 | 0.0009 | 0.361 |
| 16 | 0.93 | 0.0687 | 0.2067 | 0.4135 | 0.0004 | 0.768 |
| 17 | 0.96 | 0.1578 | 0.4730 | 0.9458 | 0.0004 | 0.336 |
| 18 | 1.00 | 0.1474 | 0.4430 | 0.8861 | 0.0005 | 0.359 |
| 19 | 1.09 | 0.2946 | 0.8812 | overdamped | 0.0003 | 0.181 |
| 20 | 1.18 | 0.1465 | 0.4385 | 0.8768 | 0.0004 | 0.363 |
| 21 | 1.44 | 0.1233 | 0.3682 | 0.7360 | 0.0005 | 0.432 |
| 22 | 2.45 | 0.0118 | 0.0398 | 0.0813 | 0.0003 | 3.97 |
| 23 | 2.48 | 0.0188 | 0.0693 | 0.1438 | 0.0002 | 2.29 |
| 24 | 2.72 | 0.0289 | 0.0962 | 0.1960 | 0.0002 | 1.65 |
| 25 | 3.16 | 0.0309 | 0.1054 | 0.2151 | 0.0009 | 1.50 |
| 26 | 3.18 | 0.0259 | 0.0943 | 0.1944 | 0.0012 | 1.67 |
| 27 | 3.46 | 0.0135 | 0.0522 | 0.1093 | 0.0009 | 3.00 |
| 28 | 3.55 | 0.0411 | 0.1477 | 0.3055 | 0.0008 | 1.07 |
| 29 | 3.68 | 0.0393 | 0.1578 | 0.3310 | 0.0012 | 1.00 |
| 30 | 3.78 | 0.0545 | 0.1929 | 0.3982 | 0.0010 | 0.821 |
| 31 | 3.84 | 0.0504 | 0.1841 | 0.3812 | 0.0013 | 0.858 |
| 32 | 4.43 | 0.0188 | 0.0774 | 0.1643 | 0.0010 | 2.03 |
| 33 | 4.50 | 0.0215 | 0.0926 | 0.1969 | 0.0017 | 1.69 |
| 34 | 4.54 | 0.0263 | 0.1109 | 0.2343 | 0.0025 | 1.40 |
| 35 | 4.62 | 0.0308 | 0.1160 | 0.2420 | 0.0044 | 1.32 |
| 36 | 4.64 | 0.0369 | 0.1329 | 0.2752 | 0.0037 | 1.17 |
| 37 | 4.68 | 0.0288 | 0.1121 | 0.2343 | 0.0030 | 1.38 |
| 38 | 4.81 | 0.0416 | 0.1507 | 0.3122 | 0.0020 | 1.04 |
| 39 | 5.43 | 0.0233 | 0.0905 | 0.1895 | 0.0002 | 1.76 |
| 40 | 5.48 | 0.0251 | 0.0984 | 0.2060 | 0.0002 | 1.62 |
| 41 | 5.76 | 0.0247 | 0.1080 | 0.2291 | 0.0002 | 1.47 |
| 42 | 5.95 | 0.0246 | 0.0950 | 0.1982 | 0.0005 | 1.67 |
| 43 | 6.71 | 0.0525 | 0.1746 | 0.3570 | 0.0003 | 0.910 |
| 44 | 7.13 | 0.0659 | 0.2152 | 0.4425 | 0.0105 | 0.705 |
| 45 | 7.16 | 0.1004 | 0.3035 | 0.6128 | 0.0011 | 0.522 |
| 46 | 7.19 | 0.0702 | 0.2278 | 0.4681 | 0.0063 | 0.680 |
| 47 | 7.58 | 0.0703 | 0.2144 | 0.4350 | 0.0043 | 0.728 |
| 48 | 7.62 | 0.0775 | 0.2338 | 0.4734 | 0.0054 | 0.665 |
| 49 | 8.13 | 0.0748 | 0.2337 | 0.4898 | 0.0000 | 0.681 |
| 50 | 8.58 | 0.0427 | 0.1372 | 0.2881 | 0.0017 | 1.15 |
| 51 | 9.93 | 0.0875 | 0.3510 | 0.7421 | 0.0029 | 0.450 |
| 52 | 9.95 | 0.0851 | 0.3316 | 0.6998 | 0.0037 | 0.475 |
| 53 | 10.14 | 0.0568 | 0.1928 | 0.4071 | 0.0083 | 0.791 |
| 54 | 10.16 | 0.0564 | 0.1793 | 0.3757 | 0.0080 | 0.850 |
| 55 | 10.22 | 0.0387 | 0.1215 | 0.2514 | 0.0015 | 1.29 |
| 56 | 10.53 | 0.0548 | 0.1610 | 0.3271 | 0.0012 | 0.981 |
| 57 | 10.68 | 0.1170 | 0.4033 | 0.8450 | 0.0083 | 0.387 |
| 58 | 10.71 | 0.1306 | 0.4672 | 0.9816 | 0.0068 | 0.336 |
| 59 | 10.96 | 0.0645 | 0.1756 | 0.3527 | 0.0012 | 0.900 |
| 60 | 11.08 | 0.1282 | 0.3019 | 0.5897 | 0.0027 | 0.522 |
| 61 | 11.40 | 0.0559 | 0.1504 | 0.3037 | 0.0017 | 1.05 |
| 62 | 11.41 | 0.0551 | 0.1444 | 0.2899 | 0.0019 | 1.09 |
| 63 | 11.72 | 0.0818 | 0.2130 | 0.4257 | 0.0024 | 0.739 |
| 64 | 11.73 | 0.0841 | 0.2169 | 0.4326 | 0.0022 | 0.727 |
| 65 | 12.18 | 0.0508 | 0.1354 | 0.2735 | 0.0030 | 1.15 |
| 66 | 12.18 | 0.0514 | 0.1359 | 0.2745 | 0.0031 | 1.14 |
| 67 | 12.79 | 0.0957 | 0.2412 | 0.4816 | 0.0018 | 0.655 |
| 68 | 12.82 | 0.0956 | 0.2471 | 0.4960 | 0.0014 | 0.641 |
| 69 | 13.62 | 0.1947 | 0.4626 | 0.9082 | 0.0009 | 0.343 |
| 70 | 13.71 | 0.2286 | 0.5255 | 1.0247 | 0.0022 | 0.302 |
| 71 | 14.42 | 0.3864 | 0.8386 | 1.6118 | 0.0018 | 0.189 |
| 72 | 15.18 | 0.4078 | 0.8654 | 1.6535 | 0.0003 | 0.184 |
| 73 | 16.49 | 0.2480 | 0.6840 | 1.4305 | 0.0009 | 0.232 |
| 74 | 20.20 | 0.1186 | 0.2764 | 0.5519 | 0.0021 | 0.571 |
| 75 | 20.80 | 0.2363 | 0.4336 | 0.8101 | 0.0033 | 0.364 |
| 76 | 20.88 | 0.1965 | 0.3779 | 0.7152 | 0.0038 | 0.417 |
| 77 | 21.98 | 0.2624 | 0.4462 | 0.8213 | 0.0050 | 0.353 |
| 78 | 22.00 | 0.2559 | 0.4350 | 0.8009 | 0.0069 | 0.360 |
| 79 | 24.81 | 0.0905 | 0.2182 | 0.4397 | 0.0000 | 0.729 |
| 80 | 24.92 | 0.0900 | 0.1844 | 0.3549 | 0.0030 | 0.849 |
| 81 | 28.67 | 0.1139 | 0.1786 | 0.3079 | 0.0087 | 0.850 |
| 82 | 28.69 | 0.1081 | 0.1695 | 0.2922 | 0.0087 | 0.893 |
| 83 | 28.83 | 0.1222 | 0.1978 | 0.3441 | 0.0117 | 0.760 |
| 84 | 28.85 | 0.1169 | 0.1841 | 0.3175 | 0.0116 | 0.813 |
| 85 | 30.22 | 0.0449 | 0.0673 | 0.1138 | 0.1515 | 0.727 |
| 86 | 30.25 | 0.0478 | 0.0717 | 0.1214 | 0.0566 | 1.24 |
| 87 | 30.52 | 0.0946 | 0.1530 | 0.2652 | 0.0175 | 0.933 |
| 88 | 30.57 | 0.1012 | 0.1512 | 0.2550 | 0.0375 | 0.843 |
| 89 | 30.60 | 0.0206 | 0.0364 | 0.0649 | 0.0399 | 2.09 |
| 90 | 30.84 | 0.0102 | 0.0219 | 0.0410 | 0.0646 | 1.84 |

Over the whole mesh at 300 K, with the branches numbered by frequency and the means weighted by heat capacity:

| Branch | Mean THz | Heat capacity (kJ/(m³ K)) | Mean speed (km/s) | Mean width (THz) | Particle conductivity (mW/(m K)) |
| --- | --- | --- | --- | --- | --- |
| 1 | 0.22 | 17.0 | 0.272 | overdamped | 1.0 |
| 2 | 0.28 | 17.8 | 0.177 | overdamped | 0.2 |
| 3 | 0.33 | 17.8 | 0.180 | overdamped | 0.6 |
| 4 | 0.39 | 17.9 | 0.158 | overdamped | 0.1 |
| 5 | 0.44 | 17.9 | 0.155 | overdamped | 0.1 |
| 6 | 0.49 | 17.9 | 0.179 | overdamped | 0.1 |
| 7 | 0.57 | 17.9 | 0.162 | overdamped | 0.1 |
| 8 | 0.63 | 17.9 | 0.130 | overdamped | 0.1 |
| 9 | 0.69 | 17.9 | 0.173 | 0.6793 | 0.1 |
| 10 | 0.74 | 17.9 | 0.195 | 0.6601 | 0.1 |
| 11 | 0.82 | 17.9 | 0.237 | 0.4671 | 0.3 |
| 12 | 0.87 | 17.9 | 0.122 | 0.5679 | 0.1 |
| 13 | 0.91 | 17.9 | 0.137 | 0.5514 | 0.1 |
| 14 | 0.96 | 17.9 | 0.174 | 0.4082 | 0.1 |
| 15 | 1.01 | 17.9 | 0.156 | 0.5109 | 0.1 |
| 16 | 1.05 | 17.9 | 0.162 | 0.5189 | 0.2 |
| 17 | 1.11 | 17.9 | 0.244 | 0.5960 | 0.4 |
| 18 | 1.28 | 17.9 | 0.396 | 0.4797 | 1.4 |
| 19 | 1.52 | 17.8 | 1.281 | 0.2898 | 19.7 |
| 20 | 1.90 | 17.8 | 2.510 | 0.1557 | 150.7 |
| 21 | 2.27 | 17.7 | 2.435 | 0.0926 | 156.0 |
| 22 | 2.60 | 17.7 | 1.590 | 0.0762 | 62.0 |
| 23 | 2.85 | 17.6 | 1.265 | 0.0793 | 30.0 |
| 24 | 2.99 | 17.6 | 1.424 | 0.0898 | 31.0 |
| 25 | 3.17 | 17.6 | 1.210 | 0.0934 | 19.8 |
| 26 | 3.31 | 17.5 | 1.105 | 0.0990 | 17.7 |
| 27 | 3.48 | 17.5 | 0.983 | 0.1166 | 11.2 |
| 28 | 3.61 | 17.4 | 0.888 | 0.1341 | 8.7 |
| 29 | 3.74 | 17.4 | 0.730 | 0.1478 | 8.1 |
| 30 | 3.84 | 17.4 | 0.741 | 0.1553 | 8.3 |
| 31 | 4.06 | 17.3 | 1.106 | 0.1321 | 21.0 |
| 32 | 4.25 | 17.3 | 0.770 | 0.1258 | 5.5 |
| 33 | 4.36 | 17.2 | 0.962 | 0.1227 | 10.8 |
| 34 | 4.49 | 17.2 | 0.725 | 0.1194 | 8.5 |
| 35 | 4.61 | 17.1 | 0.602 | 0.1255 | 5.9 |
| 36 | 4.75 | 17.1 | 0.744 | 0.1242 | 7.9 |
| 37 | 5.06 | 17.0 | 1.936 | 0.1202 | 42.1 |
| 38 | 5.41 | 16.9 | 2.304 | 0.1146 | 60.2 |
| 39 | 5.86 | 16.7 | 1.880 | 0.1171 | 37.4 |
| 40 | 6.12 | 16.6 | 1.239 | 0.1073 | 21.4 |
| 41 | 6.36 | 16.5 | 1.571 | 0.1265 | 22.8 |
| 42 | 6.57 | 16.4 | 1.905 | 0.1524 | 32.5 |
| 43 | 6.84 | 16.2 | 1.426 | 0.1597 | 16.5 |
| 44 | 7.05 | 16.2 | 0.859 | 0.2001 | 4.7 |
| 45 | 7.17 | 16.1 | 0.757 | 0.1944 | 3.4 |
| 46 | 7.29 | 16.0 | 0.860 | 0.2200 | 4.0 |
| 47 | 7.43 | 16.0 | 1.079 | 0.2359 | 6.3 |
| 48 | 7.68 | 15.8 | 1.314 | 0.2798 | 7.0 |
| 49 | 8.69 | 15.3 | 1.243 | 0.2057 | 16.5 |
| 50 | 8.94 | 15.2 | 2.060 | 0.2015 | 37.0 |
| 51 | 9.19 | 15.0 | 2.312 | 0.2476 | 29.5 |
| 52 | 9.60 | 14.8 | 2.010 | 0.1937 | 25.4 |
| 53 | 9.96 | 14.6 | 1.316 | 0.2370 | 8.2 |
| 54 | 10.16 | 14.5 | 1.487 | 0.2757 | 7.9 |
| 55 | 10.31 | 14.4 | 1.490 | 0.2767 | 9.7 |
| 56 | 10.49 | 14.3 | 1.207 | 0.2996 | 6.8 |
| 57 | 10.72 | 14.1 | 1.025 | 0.2606 | 5.3 |
| 58 | 10.95 | 14.0 | 0.980 | 0.2251 | 6.4 |
| 59 | 11.12 | 13.9 | 0.743 | 0.1930 | 2.9 |
| 60 | 11.29 | 13.8 | 0.967 | 0.1778 | 5.7 |
| 61 | 11.48 | 13.6 | 0.893 | 0.1961 | 4.0 |
| 62 | 11.60 | 13.6 | 0.824 | 0.2001 | 3.5 |
| 63 | 11.79 | 13.4 | 0.796 | 0.1918 | 3.1 |
| 64 | 11.91 | 13.4 | 0.706 | 0.1741 | 2.5 |
| 65 | 12.04 | 13.3 | 0.698 | 0.1570 | 3.0 |
| 66 | 12.13 | 13.2 | 0.597 | 0.2139 | 1.8 |
| 67 | 12.70 | 12.9 | 1.772 | 0.3082 | 8.4 |
| 68 | 12.96 | 12.7 | 1.098 | 0.2871 | 3.4 |
| 69 | 13.39 | 12.4 | 0.969 | 0.4376 | 1.7 |
| 70 | 13.77 | 12.2 | 1.976 | 0.5749 | 6.8 |
| 71 | 14.24 | 11.8 | 1.162 | 0.7461 | 1.9 |
| 72 | 14.56 | 11.6 | 1.720 | 0.7907 | 3.0 |
| 73 | 17.49 | 9.7 | 7.348 | 0.6084 | 70.4 |
| 74 | 20.20 | 8.0 | 4.368 | 0.4114 | 27.3 |
| 75 | 21.05 | 7.5 | 3.346 | 0.3982 | 14.3 |
| 76 | 21.74 | 7.1 | 2.962 | 0.3718 | 19.6 |
| 77 | 22.60 | 6.6 | 3.914 | 0.3494 | 25.7 |
| 78 | 23.03 | 6.4 | 4.373 | 0.3236 | 32.0 |
| 79 | 25.74 | 5.1 | 4.990 | 0.2428 | 32.3 |
| 80 | 26.27 | 4.9 | 6.720 | 0.2263 | 69.6 |
| 81 | 28.03 | 4.2 | 3.776 | 0.1723 | 22.9 |
| 82 | 28.53 | 4.0 | 3.008 | 0.1812 | 19.6 |
| 83 | 29.01 | 3.8 | 0.904 | 0.1925 | 1.3 |
| 84 | 29.15 | 3.8 | 0.728 | 0.1834 | 0.8 |
| 85 | 30.17 | 3.4 | 0.165 | 0.1640 | 0.0 |
| 86 | 30.24 | 3.4 | 0.230 | 0.1758 | 0.1 |
| 87 | 30.32 | 3.4 | 0.324 | 0.1605 | 0.2 |
| 88 | 30.42 | 3.3 | 0.440 | 0.1384 | 0.5 |
| 89 | 30.62 | 3.3 | 0.528 | 0.1264 | 0.6 |
| 90 | 30.84 | 3.2 | 0.422 | 0.1195 | 0.3 |

The heat capacity comes to 1.25 MJ/(m³ K), and the last column to 1.39 W/(m K). The mean mode moves at 1.14 km/s. Weighted by the particle conductivity, the median speed is 3.67 km/s, the median lifetime 1.4 ps and the median mean free path 4.7 nm.

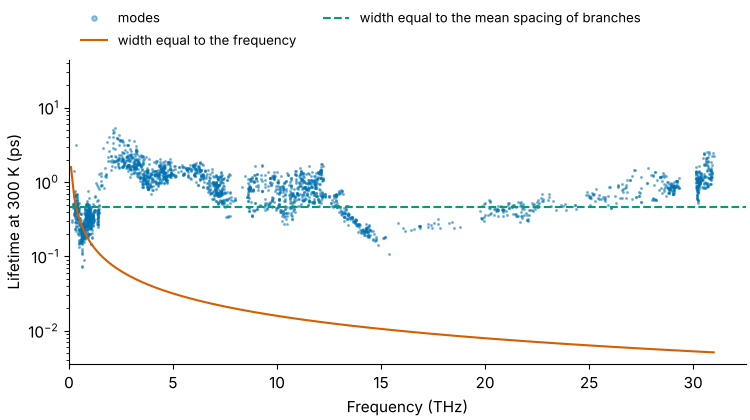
The lifetimes at 300 K of 2,500 modes of S112, picked at random from the mesh's distinct wave vectors. Modes below the dashed line overlap their neighbours, as do some above it where branches crowd. Below the solid line a mode would hardly oscillate, and 166 of those drawn lie there.

#### The conductivity

Conductivities are in W/(m K). x, y and z are the Cartesian axes in which the conventional cell's unit vectors are a = (1.000, 0.000, 0.001), b = (0.257, 0.966, 0.001), c = (0.095, 0.003, 0.995).

| T (K) | xx | yy | zz | yz | xz | xy | Mean as particles | Mean between branches | Mean in total | Width ÷ frequency, capped at 100%, mean by heat capacity |
| --- | --- | --- | --- | --- | --- | --- | --- | --- | --- | --- |
| 50 | 4.634 | 4.534 | 0.344 | 0.091 | 0.075 | 0.523 | 3.098 | 0.072 | 3.171 | 10.1% |
| 100 | 3.818 | 3.777 | 0.237 | 0.055 | 0.045 | 0.447 | 2.467 | 0.143 | 2.611 | 13.6% |
| 150 | 3.116 | 3.110 | 0.193 | 0.039 | 0.031 | 0.429 | 1.951 | 0.189 | 2.139 | 16.3% |
| 200 | 2.733 | 2.738 | 0.174 | 0.031 | 0.023 | 0.366 | 1.667 | 0.215 | 1.882 | 18.5% |
| 300 | 2.366 | 2.366 | 0.163 | 0.024 | 0.015 | 0.175 | 1.389 | 0.243 | 1.632 | 21.4% |
| 400 | 2.126 | 2.117 | 0.165 | 0.020 | 0.010 | 0.037 | 1.211 | 0.258 | 1.469 | 23.0% |
| 500 | 1.920 | 1.906 | 0.170 | 0.018 | 0.007 | −0.035 | 1.065 | 0.267 | 1.332 | 24.1% |
| 600 | 1.743 | 1.728 | 0.177 | 0.016 | 0.005 | −0.069 | 0.942 | 0.274 | 1.216 | 25.1% |
| 750 | 1.531 | 1.516 | 0.189 | 0.015 | 0.002 | −0.087 | 0.796 | 0.283 | 1.079 | 26.2% |
| 900 | 1.369 | 1.355 | 0.202 | 0.014 | 0.000 | −0.088 | 0.685 | 0.291 | 0.975 | 27.1% |

At 300 K the principal values are 0.163, 2.19 and 2.54, and the terms between branches give 15% of the mean. From 300 to 600 K the mean goes as T to the power −0.42, where particles with a classical heat capacity would give −1. The value at 50 K hangs on few modes, and is the least sure.

With the heat capacity C, the mean conductivity gives the diffusivity κ/C, which sets how fast a change of temperature spreads, and the effusivity √(κC), which sets how much heat a surface takes up.

| T (K) | κ (W/(m K)) | C (MJ/(m³ K)) | Diffusivity (mm²/s) | Effusivity (W √s/(m² K)) |
| --- | --- | --- | --- | --- |
| 100 | 2.61 | 0.736 | 3.55 | 1390 |
| 300 | 1.63 | 1.25 | 1.30 | 1430 |
| 600 | 1.22 | 1.48 | 0.822 | 1340 |

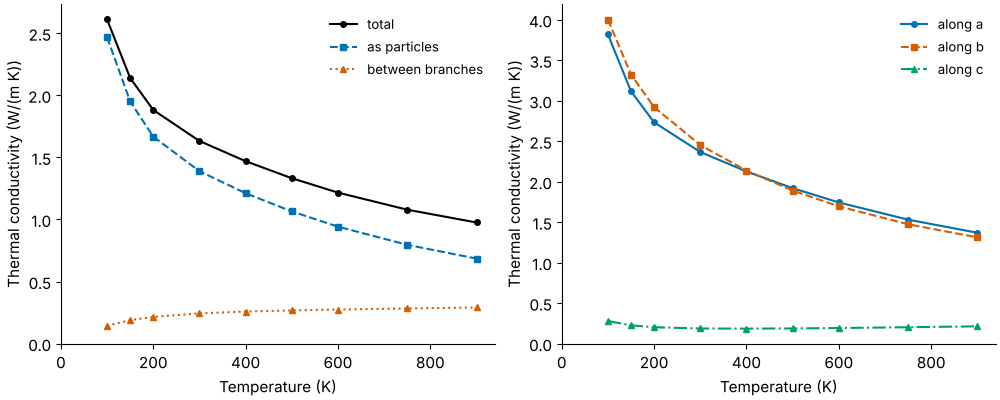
The lattice's thermal conductivity of S112, from the first run (on a mesh, with Lorentzian lines), as the mean over directions with its two parts (left), and in total along the conventional cell's axes (right).

#### Which phonons carry it

| Frequency (THz) | Particle conductivity at 300 K (mW/(m K)) |
| --- | --- |
| 0.00 to 1.55 | 41.6 |
| 1.55 to 3.10 | 410.8 |
| 3.10 to 4.65 | 125.0 |
| 4.65 to 6.20 | 171.6 |
| 6.20 to 7.75 | 94.7 |
| 7.75 to 9.30 | 66.1 |
| 9.30 to 10.85 | 83.1 |
| 10.85 to 12.40 | 34.3 |
| 12.40 to 13.95 | 18.5 |
| 13.95 to 15.50 | 5.3 |
| 15.50 to 17.05 | 10.8 |
| 17.05 to 18.60 | 37.6 |
| 18.60 to 20.14 | 33.7 |
| 20.14 to 21.69 | 41.4 |
| 21.69 to 23.24 | 49.0 |
| 23.24 to 24.79 | 16.8 |
| 24.79 to 26.34 | 50.7 |
| 26.34 to 27.89 | 66.3 |
| 27.89 to 29.44 | 29.5 |
| 29.44 to 30.99 | 1.7 |

| Mean free path up to (nm) | Share of the particle conductivity |
| --- | --- |
| 0.48 | 1.0% |
| 0.96 | 5.1% |
| 1.9 | 17.1% |
| 3.9 | 42.2% |
| 7.7 | 69.3% |
| 15 | 86.7% |

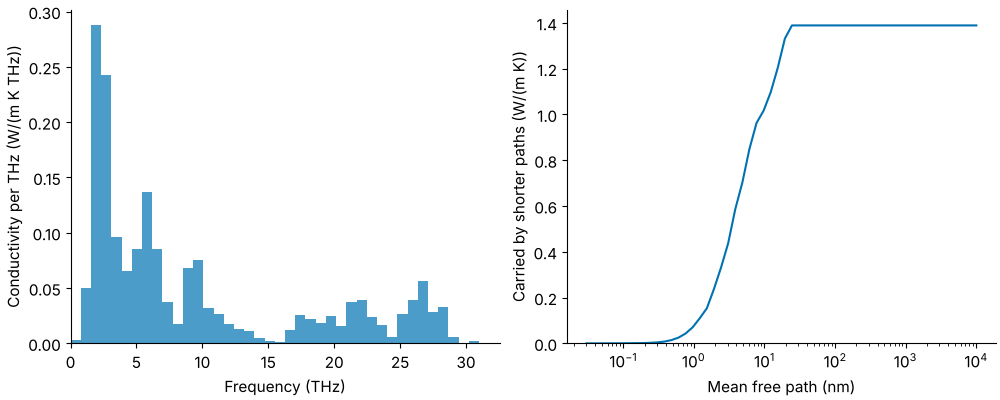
Which phonons of S112 carry the particle part of the conductivity at 300 K, by frequency (left) and accumulated over mean free path (right). Half of it comes from under 5.8 THz, and half from paths shorter than 4.7 nm.

Walls a distance L apart add a rate of about v/L to each mode. This is the mean conductivity with them, taking the terms between branches as unchanged, beside that of an isotopically pure crystal.

| T (K) | Large crystal | L = 10 nm | L = 30 nm | L = 100 nm | L = 1,000 nm | No isotopes |
| --- | --- | --- | --- | --- | --- | --- |
| 100 | 2.61 | 0.984 | 1.54 | 2.09 | 2.54 | 2.68 |
| 300 | 1.63 | 1.15 | 1.40 | 1.55 | 1.62 | 1.65 |
| 600 | 1.22 | 1.01 | 1.13 | 1.19 | 1.21 | 1.23 |

#### Convergence

At 300 K, as means over directions in W/(m K):

| Run | Wave vectors | Range of the constants (Å) | As particles | Between branches | Total |
| --- | --- | --- | --- | --- | --- |
| Main | 180 | 5.72 | 1.389 | 0.243 | 1.632 |
| Coarser mesh | 70 | 5.72 | 1.362 | 0.249 | 1.611 |
| Coarser mesh and shorter range | 70 | 4.69 | 1.398 | 0.250 | 1.647 |

The potential was tested against r²SCAN+rVV10 in a cell of 30 atoms of S112, at rest and with every atom moved at random by about 0.06 Å along each axis, one way and then the opposite way. The part of the forces that changes sign is harmonic, and the part that keeps its sign is anharmonic.

| Part | DFT's rms force (eV/Å) | The potential's over DFT's, by least squares | Rms miss |
| --- | --- | --- | --- |
| Harmonic | 2.4790 | 0.99 | 3% |
| Anharmonic | 0.9309 | 0.99 | 2% |

The runs' differences give an error bar on the mean at 300 K. Where the finer mesh gives more, what a mesh misses is taken to go as its spacing. The particle part goes as the harmonic constants to the power 3.5, over the square of the cubic ones, and the coherence roughly as the root of the harmonic ones. Scaling each set to match DFT's forces gives the last two rows.

| Source | Arithmetic | Change (W/(m K)) |
| --- | --- | --- |
| Mesh, carried on to an endless one | (1.632 − 1.611)/(∛(180/70) − 1) | 0.057 |
| Range of the constants | 1.647 − 1.611 | 0.036 |
| The potential against DFT, in the particle part | 1.389 × (0.99²/0.99^3.5 − 1) | 0.021 |
| The potential against DFT, in the coherence | 0.243 × (1/√0.99 − 1) | 0.001 |

The root of the sum of their squares is 0.071 W/(m K).

A finite mesh misses the longest sound waves, and relaxation times treat collisions that keep the crystal momentum as if they resisted the flow. Both tend to make the value too low, and leaving out four-phonon scattering and defects makes it too high.

### The polymorph's values

At 300 K the mean is 1.63 ± 0.07 W/(m K). That bar is the mean's alone, and covers the mesh and the range of the third-order constants, and the potential's difference from DFT. It doesn't cover the harmonic supercell's size, four-phonon scattering, the shift of frequencies with temperature or defects, which may matter more.

At 300 K S112 conducts 2.37, 2.45 and 0.186 W/(m K) along its conventional axes a, b and c. Half of its particle part comes from mean free paths under 4.7 nm, and grains of 30 nm would bring the mean down to 1.40 W/(m K).

The formula for the coherence counts beating within one layer, chain or molecular unit as flow, even where no force joins that unit to the next. So it can overstate the conductivity across weak bonds, and with it the mean, which the bar doesn't cover. In S112 the modes' widths at 300 K average 21% of their frequencies, counting none as over 100%, and modes wider than their frequency hold 8.7% of the heat capacity. The theory takes the widths to be small, so the value is far rougher than its bar. With the force constants interpolated between the supercell's own wave vectors, S112 has imaginary modes down to 0.67i THz, which are left out of any sum that meets them. At q = (−1/10, −1/6, 2/15) in the conventional cell's reciprocal axes, interpolation gives 0.67i THz, and a supercell that holds that wave vector gives 0.22 THz. So that mode is an artefact of the interpolation. False softness tends to overstate the atoms' thermal motion, and makes other values that hang on the lowest modes less sure. In S112 48% of the rms force at 600 K isn't harmonic, so its values at that temperature and above are rough. For Xe in S112 53% of the rms force isn't harmonic at 100 K, so that element's motion is rough from there. No separate long-range electric term is added to the phonons, so the splitting of longitudinal from transverse optical modes is missing at Γ and rough near it. The values are for a perfect crystal, and assume that the phase survives at each temperature.

Further known sources of error: the Lorentzian lines, which overstate the terms between branches.

## Powder patterns and thermal motion of polymorph S112

DFT here is VASP in r²SCAN+rVV10.

The phonons here are calculated in the learned interatomic potential that was used for the structure search.

A powder pattern is how a laboratory would recognise the phase. The lines' places follow from the cell by Bragg's law, λ = 2d sin θ, and their strengths from the structure factor F = Σ f·exp(−2π² g·U·g)·exp(2πi g·r), summed over the atoms. Here g is the reciprocal vector of length 1/d, r an atom's place, U its tensor of mean square displacements, and f its scattering strength. For X-rays f starts at the atomic number and falls with sin θ/λ, and for neutrons it's a fixed length, which doesn't grow with the atomic number. Both come from standard tables for neutral, natural atoms. The wavelength is set to λ = 1.5406 Å (copper Kα₁) throughout.

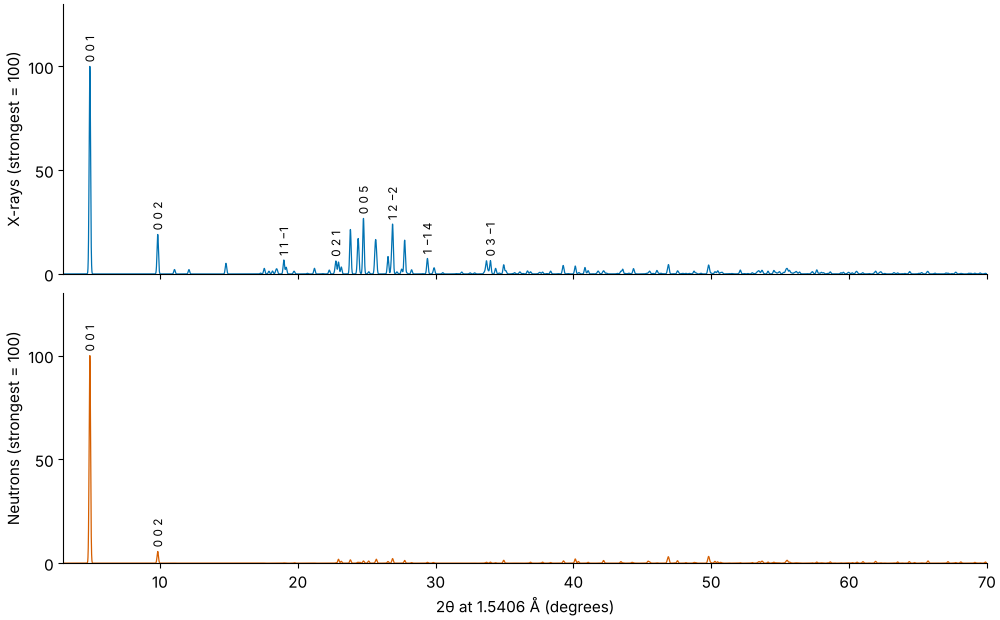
The calculated powder pattern of S112, for X-rays (top) and neutrons (bottom). Lines are given a full width of 0.12°, and some strong peaks are labelled, in the conventional cell of S112, by the reflection that adds the most at their top.

### Polymorph S112

DFT's static cell, in P1, has a = 5.333, b = 8.294 and c = 18.034 Å, with α = 88.6°, β = 84.7° and γ = 74.6°. No thermal expansion could be calculated for it, so that cell is used, and a warm sample's lines would shift.

#### Thermal motion

An atom of mass m has U = Σ E·e·e*/(m·ω²), averaged over the mesh's wave vectors and summed over the branches, where E is a mode's energy with its zero-point part and e the atom's part of its eigenvector. These come from the learned potential's harmonic phonons, on a mesh of 14×10×4. A finite mesh misses a little of the longest waves' motion. At 300 K the distinct sites have the following, in Å², with B = 8π²U for the mean.

| Element and Wyckoff letter | x | y | z | Least U | Middle | Greatest | Mean U | B |
| --- | --- | --- | --- | --- | --- | --- | --- | --- |
| O a | 0.8782 | 0.8955 | 0.1705 | 0.0226 | 0.0267 | 0.0291 | 0.0262 | 2.07 |
| O a | 0.2352 | 0.7378 | 0.0642 | 0.0069 | 0.0110 | 0.0359 | 0.0179 | 1.42 |
| O a | 0.7753 | 0.7558 | 0.8222 | 0.0229 | 0.0263 | 0.0291 | 0.0261 | 2.06 |
| O a | 0.4166 | 0.9181 | 0.9276 | 0.0069 | 0.0111 | 0.0362 | 0.0181 | 1.43 |
| O a | 0.7244 | 0.7454 | 0.0474 | 0.0052 | 0.0109 | 0.0274 | 0.0145 | 1.14 |
| O a | 0.9256 | 0.9110 | 0.9454 | 0.0052 | 0.0108 | 0.0277 | 0.0146 | 1.15 |
| O a | 0.5433 | 0.5705 | 0.1711 | 0.0229 | 0.0263 | 0.0280 | 0.0257 | 2.03 |
| O a | 0.8998 | 0.4049 | 0.0660 | 0.0069 | 0.0111 | 0.0361 | 0.0180 | 1.42 |
| O a | 0.4381 | 0.4204 | 0.8223 | 0.0229 | 0.0262 | 0.0282 | 0.0257 | 2.03 |
| O a | 0.0831 | 0.5849 | 0.9278 | 0.0069 | 0.0111 | 0.0360 | 0.0180 | 1.42 |
| O a | 0.3905 | 0.4126 | 0.0487 | 0.0052 | 0.0109 | 0.0282 | 0.0147 | 1.16 |
| O a | 0.5932 | 0.5768 | 0.9446 | 0.0052 | 0.0109 | 0.0282 | 0.0147 | 1.16 |
| O a | 0.2083 | 0.2354 | 0.1714 | 0.0230 | 0.0267 | 0.0294 | 0.0264 | 2.08 |
| O a | 0.5669 | 0.0714 | 0.0665 | 0.0069 | 0.0111 | 0.0367 | 0.0182 | 1.44 |
| O a | 0.1072 | 0.0914 | 0.8233 | 0.0226 | 0.0265 | 0.0292 | 0.0261 | 2.06 |
| O a | 0.7483 | 0.2518 | 0.9286 | 0.0069 | 0.0110 | 0.0359 | 0.0179 | 1.42 |
| O a | 0.0575 | 0.0788 | 0.0486 | 0.0052 | 0.0108 | 0.0279 | 0.0146 | 1.15 |
| O a | 0.2588 | 0.2443 | 0.9462 | 0.0052 | 0.0109 | 0.0274 | 0.0145 | 1.14 |
| Mo a | 0.7191 | 0.7686 | 0.9146 | 0.0050 | 0.0065 | 0.0224 | 0.0113 | 0.89 |
| Mo a | 0.9321 | 0.8865 | 0.0780 | 0.0050 | 0.0064 | 0.0223 | 0.0112 | 0.89 |
| Mo a | 0.3854 | 0.4352 | 0.9148 | 0.0050 | 0.0065 | 0.0223 | 0.0112 | 0.89 |
| Mo a | 0.5976 | 0.5546 | 0.0787 | 0.0050 | 0.0065 | 0.0223 | 0.0113 | 0.89 |
| Mo a | 0.0515 | 0.1028 | 0.9157 | 0.0050 | 0.0064 | 0.0223 | 0.0112 | 0.89 |
| Mo a | 0.2645 | 0.2211 | 0.0790 | 0.0050 | 0.0065 | 0.0224 | 0.0113 | 0.89 |
| Xe a | 0.9913 | 0.6287 | 0.3219 | 0.0874 | 0.2294 | 0.3173 | 0.2114 | 16.69 |
| Xe a | 0.5032 | 0.4730 | 0.4993 | 0.0723 | 0.2899 | 0.3084 | 0.2235 | 17.65 |
| Xe a | 0.6769 | 0.2074 | 0.2994 | 0.0591 | 0.1184 | 0.1997 | 0.1257 | 9.93 |
| Xe a | 0.3111 | 0.7931 | 0.6872 | 0.0616 | 0.1340 | 0.2144 | 0.1367 | 10.79 |
| Xe a | 0.1983 | 0.0238 | 0.4707 | 0.1500 | 0.3972 | 0.6383 | 0.3952 | 31.20 |
| Xe a | 0.9887 | 0.3754 | 0.6810 | 0.0776 | 0.1516 | 0.2561 | 0.1618 | 12.77 |

| T (K) | Mean U of O | Mean U of Mo | Mean U of Xe |
| --- | --- | --- | --- |
| 0 | 0.0041 | 0.0012 | 0.0068 |
| 100 | 0.0080 | 0.0041 | 0.0700 |
| 200 | 0.0136 | 0.0076 | 0.1394 |
| 300 | 0.0196 | 0.0113 | 0.2090 |
| 400 | 0.0256 | 0.0149 | 0.2787 |
| 600 | 0.0380 | 0.0223 | 0.4179 |
| 900 | 0.0566 | 0.0334 | 0.6269 |

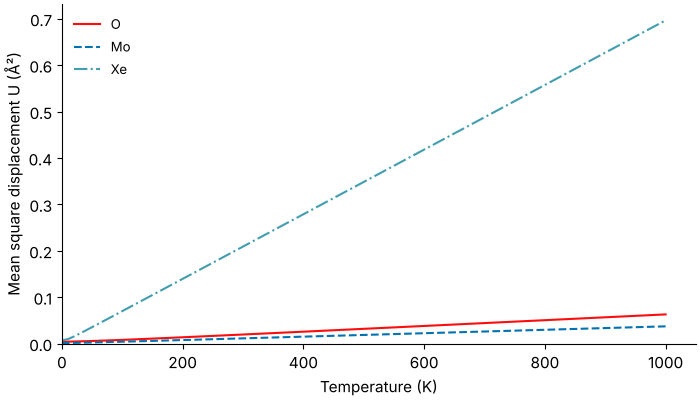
The harmonic mean square displacement along one direction in S112, averaged over directions and over each element's atoms. What remains at 0 K is zero-point motion.

#### The strongest X-ray line, worked through

For 0 0 1, d = 17.9578 Å, so 2θ = 4.92° and sin θ/λ = 0.0278 per Å. Each element's sum is over its atoms in the calculated cell of 30, and holds their phases and thermal factors.

| Element | f (electrons) | Sum, real part | Imaginary part |
| --- | --- | --- | --- |
| O | 7.94 | 13.860 | −0.278 |
| Mo | 41.66 | 5.217 | −0.105 |
| Xe | 53.66 | −3.494 | 0.203 |

Adding f times each sum gives |F| = 139.9 electrons. The line's strength is |F|² times the number of equivalent reflections, 2, times the Lorentz and polarisation factor (1 + cos²2θ)/(sin²θ·cos θ) = 1084.0. Neutrons have the same form without the factor 1 + cos²2θ.

#### Lines

From 2θ = 3.1° to 70°, 69 distinct reflections reach 1% of the strongest for X-rays or for neutrons. Reflections that overlap are listed apart.

| h k l | d (Å) | 2θ (°) | Equivalents | X-ray F (electrons) | X-ray strength (strongest = 100) | Neutron F (fm) | Neutron strength (strongest = 100) |
| --- | --- | --- | --- | --- | --- | --- | --- |
| 0 0 1 | 17.9578 | 4.92 | 2 | 139.9 | 100.0 | 98.3 | 100.0 |
| 0 0 2 | 8.9789 | 9.84 | 2 | 122.5 | 19.0 | 46.5 | 5.6 |
| 0 1 0 | 7.9945 | 11.06 | 2 | 46.1 | 2.1 | 4.5 | 0.0 |
| 0 1 −1 | 7.3042 | 12.11 | 2 | 49.6 | 2.0 | 4.5 | 0.0 |
| 0 0 3 | 5.9859 | 14.79 | 2 | 89.8 | 4.5 | 4.6 | 0.0 |
| 1 0 1 | 5.0431 | 17.57 | 2 | 83.0 | 2.7 | 8.2 | 0.1 |
| 1 1 0 | 4.9482 | 17.91 | 2 | 59.2 | 1.3 | 5.5 | 0.0 |
| 1 1 1 | 4.8786 | 18.17 | 2 | 62.1 | 1.4 | 5.9 | 0.0 |
| 1 0 −1 | 4.8125 | 18.42 | 2 | 65.5 | 1.5 | 6.4 | 0.0 |
| 0 1 −3 | 4.7922 | 18.50 | 2 | 70.6 | 1.7 | 6.8 | 0.0 |
| 1 1 −1 | 4.6692 | 18.99 | 2 | 142.0 | 6.7 | 14.0 | 0.1 |
| 1 0 2 | 4.6279 | 19.16 | 2 | 99.0 | 3.2 | 9.8 | 0.1 |
| 1 1 −2 | 4.1850 | 21.21 | 2 | 101.1 | 2.7 | 10.6 | 0.1 |
| 1 1 3 | 3.9850 | 22.29 | 2 | 88.0 | 1.8 | 8.4 | 0.0 |
| 0 2 −1 | 3.9020 | 22.77 | 2 | 72.0 | 1.2 | 7.0 | 0.0 |
| 0 2 1 | 3.9015 | 22.77 | 2 | 143.7 | 4.7 | 15.0 | 0.1 |
| 1 −1 0 | 3.8707 | 22.96 | 2 | 159.7 | 5.7 | 61.7 | 1.9 |
| 1 −1 1 | 3.8373 | 23.16 | 2 | 123.1 | 3.3 | 43.2 | 0.9 |
| −1 1 1 | 3.7325 | 23.82 | 2 | 296.4 | 18.3 | 57.3 | 1.5 |
| 1 0 −3 | 3.7308 | 23.83 | 2 | 124.7 | 3.2 | 12.9 | 0.1 |
| 0 2 2 | 3.6514 | 24.36 | 2 | 193.1 | 7.4 | 20.3 | 0.2 |
| 1 −1 2 | 3.6446 | 24.40 | 2 | 236.5 | 11.0 | 21.2 | 0.2 |
| 0 0 5 | 3.5916 | 24.77 | 2 | 373.7 | 26.7 | 50.1 | 1.1 |
| 1 2 −1 | 3.5388 | 25.14 | 2 | 64.1 | 0.8 | 49.7 | 1.0 |
| 1 1 4 | 3.4762 | 25.60 | 2 | 170.3 | 5.2 | 18.2 | 0.1 |
| −1 1 2 | 3.4707 | 25.65 | 2 | 219.9 | 8.6 | 18.2 | 0.1 |
| 1 2 2 | 3.4630 | 25.70 | 2 | 210.7 | 7.9 | 67.6 | 1.8 |
| 1 −1 3 | 3.3548 | 26.55 | 2 | 225.1 | 8.4 | 46.1 | 0.8 |
| 0 2 −3 | 3.3246 | 26.79 | 2 | 138.3 | 3.1 | 14.4 | 0.1 |
| 0 2 3 | 3.3238 | 26.80 | 2 | 82.6 | 1.1 | 8.4 | 0.0 |
| 1 2 −2 | 3.3136 | 26.88 | 2 | 378.2 | 23.0 | 77.4 | 2.2 |
| 1 0 −4 | 3.2362 | 27.54 | 2 | 123.3 | 2.3 | 12.9 | 0.1 |
| 1 2 3 | 3.2113 | 27.76 | 2 | 328.8 | 16.3 | 62.0 | 1.3 |
| −1 1 3 | 3.1551 | 28.26 | 2 | 117.7 | 2.0 | 29.2 | 0.3 |
| 1 2 −3 | 3.0358 | 29.40 | 2 | 148.7 | 2.9 | 22.6 | 0.2 |
| 1 −1 4 | 3.0341 | 29.41 | 2 | 154.6 | 3.2 | 25.8 | 0.2 |
| 1 1 5 | 3.0326 | 29.43 | 2 | 108.0 | 1.6 | 12.0 | 0.0 |
| 0 2 −4 | 2.9858 | 29.90 | 2 | 137.1 | 2.4 | 14.4 | 0.1 |
| 0 3 0 | 2.6648 | 33.60 | 2 | 103.7 | 1.1 | 21.6 | 0.1 |
| 2 1 1 | 2.6577 | 33.70 | 2 | 241.0 | 5.8 | 42.3 | 0.4 |
| 0 3 −1 | 2.6361 | 33.98 | 2 | 238.7 | 5.5 | 43.4 | 0.4 |
| 2 1 2 | 2.6080 | 34.36 | 2 | 168.1 | 2.7 | 30.5 | 0.2 |
| 0 0 7 | 2.5654 | 34.95 | 2 | 210.2 | 4.0 | 78.8 | 1.4 |
| 0 3 −2 | 2.5549 | 35.10 | 2 | 118.7 | 1.3 | 7.4 | 0.0 |
| 1 −1 6 | 2.4487 | 36.67 | 2 | 131.7 | 1.4 | 13.9 | 0.0 |
| 2 1 −3 | 2.3453 | 38.35 | 2 | 134.0 | 1.3 | 40.3 | 0.3 |
| −1 1 6 | 2.2943 | 39.24 | 2 | 181.4 | 2.3 | 1.1 | 0.0 |
| 0 3 4 | 2.2913 | 39.29 | 2 | 140.1 | 1.4 | 48.6 | 0.4 |
| 0 0 8 | 2.2447 | 40.14 | 2 | 232.7 | 3.7 | 108.2 | 2.0 |
| 1 −1 7 | 2.2078 | 40.84 | 2 | 218.0 | 3.1 | 16.8 | 0.0 |
| 2 1 −4 | 2.1960 | 41.07 | 2 | 155.3 | 1.5 | 50.2 | 0.4 |
| 2 1 6 | 2.0814 | 43.44 | 2 | 148.9 | 1.3 | 71.6 | 0.8 |
| −1 1 7 | 2.0751 | 43.58 | 2 | 192.3 | 2.1 | 30.6 | 0.1 |
| 1 2 −7 | 2.0403 | 44.36 | 2 | 196.6 | 2.1 | 26.3 | 0.1 |
| 0 3 −6 | 1.9905 | 45.53 | 2 | 140.6 | 1.0 | 49.1 | 0.3 |
| 1 2 8 | 1.9691 | 46.06 | 2 | 181.8 | 1.6 | 33.0 | 0.1 |
| 2 −2 1 | 1.9381 | 46.84 | 2 | 168.7 | 1.4 | 103.9 | 1.4 |
| 2 −2 0 | 1.9353 | 46.91 | 2 | 270.6 | 3.5 | 133.1 | 2.3 |
| −2 2 1 | 1.9106 | 47.55 | 2 | 164.2 | 1.2 | 95.4 | 1.2 |
| −2 2 2 | 1.8662 | 48.76 | 2 | 174.4 | 1.3 | 54.2 | 0.4 |
| 2 4 1 | 1.8301 | 49.78 | 2 | 263.1 | 2.9 | 133.8 | 2.1 |
| 2 4 0 | 1.8278 | 49.85 | 2 | 240.3 | 2.4 | 125.7 | 1.9 |
| 2 −2 5 | 1.7536 | 52.11 | 2 | 220.8 | 1.8 | 43.3 | 0.2 |
| 1 −4 2 | 1.6932 | 54.12 | 2 | 196.7 | 1.3 | 72.7 | 0.5 |
| 3 0 3 | 1.6810 | 54.55 | 2 | 221.2 | 1.7 | 65.9 | 0.4 |
| 2 1 9 | 1.6694 | 54.96 | 2 | 175.6 | 1.0 | 34.9 | 0.1 |
| 1 2 10 | 1.6536 | 55.53 | 2 | 182.3 | 1.1 | 86.1 | 0.7 |
| 0 3 −9 | 1.5974 | 57.66 | 2 | 199.8 | 1.2 | 43.7 | 0.2 |
| −2 2 8 | 1.4194 | 65.74 | 2 | 192.7 | 0.8 | 114.1 | 1.0 |

### Limits

As a test, six supercells were drawn from the harmonic phonons' own distribution of displacements, with zero-point motion. This is the rms force that the harmonic constants miss in them, as a share of the whole, at the first of 100, 300 and 600 K where it passes 40%. The test's supercell is smaller than the phonons', and has harmonic constants of its own. A large share need not shift an element's mean frequency much.

| T (K) | All atoms of S112 | O | Mo | Xe |
| --- | --- | --- | --- | --- |
| 100 | 18% | 17% | 19% | 53% |
| 600 | 48% | 42% | 41% | 95% |

Texture, absorption, anomalous scattering and diffuse scattering are left out. No thermal expansion could be calculated for S112, so its cell is the static one, and a warm sample's lines would shift. With the force constants interpolated between the supercell's own wave vectors, S112 has imaginary modes down to 0.67i THz, which are left out of any sum that meets them. At q = (−1/10, −1/6, 2/15) in the conventional cell's reciprocal axes, interpolation gives 0.67i THz, and a supercell that holds that wave vector gives 0.22 THz. So that mode is an artefact of the interpolation. False softness tends to overstate the atoms' thermal motion, and makes other values that hang on the lowest modes less sure. In S112 48% of the rms force at 600 K isn't harmonic, so its values at that temperature and above are rough. For Xe in S112 53% of the rms force isn't harmonic at 100 K, so that element's motion is rough from there. No separate long-range electric term is added to the phonons, so the splitting of longitudinal from transverse optical modes is missing at Γ and rough near it.



Further known sources of error: the form of the fit or interpolation.

## Local structure and the atoms' vibrations of polymorph S112

The phonons here are calculated in the learned interatomic potential that was used for the structure search.

Total scattering and X-ray absorption fine structure see distances between atoms, blurred by vibration. Neighbours tend to move together, so the blur is less than their separate motions would give. For two atoms joined by the unit vector d, the mean square relative displacement is σ² = d·U₁·d + d·U₂·d − 2⟨(d·u₁)(d·u₂)⟩, where U is an atom's own mean square displacement and the last term is summed over all the phonons with their phases.

### Polymorph S112

The phonons are the learned potential's, from a supercell of 1440 atoms and a mesh of 14×10×4 wave vectors. Distances are those of its static structure, with no thermal expansion.

#### Near contacts

Each row is a set of contacts that symmetry makes equal, in the first shell of its two elements. Two elements are listed if their shortest distance is within 1.25 times the larger of their nearest-neighbour distances. A shell ends at the widest gap in their distances that begins within 1.35 times the shortest. σ² is in Å². The last column is the share of the two atoms' separate motion at 300 K that their moving together removes.

| Pair | Length (Å) | In the primitive cell | σ² at 20 K | σ² at 100 K | σ² at 200 K | σ² at 300 K | σ² at 450 K | σ² at 600 K | Correlation |
| --- | --- | --- | --- | --- | --- | --- | --- | --- | --- |
| Mo–O | 1.669 | 1 | 0.0012 | 0.0012 | 0.0012 | 0.0012 | 0.0013 | 0.0015 | 97% |
| Mo–O | 1.670 | 1 | 0.0012 | 0.0012 | 0.0012 | 0.0012 | 0.0013 | 0.0015 | 97% |
| Mo–O | 1.671 | 1 | 0.0012 | 0.0012 | 0.0012 | 0.0013 | 0.0013 | 0.0015 | 97% |
| Mo–O | 1.671 | 1 | 0.0012 | 0.0012 | 0.0012 | 0.0013 | 0.0013 | 0.0015 | 97% |
| Mo–O | 1.671 | 1 | 0.0012 | 0.0012 | 0.0012 | 0.0013 | 0.0013 | 0.0015 | 97% |
| Mo–O | 1.671 | 1 | 0.0012 | 0.0012 | 0.0012 | 0.0013 | 0.0013 | 0.0015 | 97% |
| Mo–O | 1.734 | 1 | 0.0014 | 0.0014 | 0.0014 | 0.0015 | 0.0016 | 0.0018 | 90% |
| Mo–O | 1.734 | 1 | 0.0014 | 0.0014 | 0.0014 | 0.0015 | 0.0016 | 0.0018 | 90% |
| Mo–O | 1.734 | 1 | 0.0014 | 0.0014 | 0.0014 | 0.0015 | 0.0016 | 0.0018 | 90% |
| Mo–O | 1.734 | 1 | 0.0014 | 0.0014 | 0.0014 | 0.0015 | 0.0016 | 0.0018 | 90% |
| Mo–O | 1.734 | 1 | 0.0014 | 0.0014 | 0.0014 | 0.0015 | 0.0016 | 0.0018 | 90% |
| Mo–O | 1.734 | 1 | 0.0014 | 0.0014 | 0.0014 | 0.0015 | 0.0016 | 0.0018 | 90% |
| Mo–O | 1.939 | 1 | 0.0021 | 0.0022 | 0.0024 | 0.0027 | 0.0034 | 0.0042 | 78% |
| Mo–O | 1.939 | 1 | 0.0021 | 0.0022 | 0.0024 | 0.0027 | 0.0034 | 0.0042 | 78% |
| Mo–O | 1.940 | 1 | 0.0021 | 0.0022 | 0.0024 | 0.0027 | 0.0034 | 0.0042 | 78% |
| Mo–O | 1.940 | 1 | 0.0021 | 0.0022 | 0.0024 | 0.0027 | 0.0034 | 0.0042 | 81% |
| Mo–O | 1.940 | 1 | 0.0021 | 0.0022 | 0.0024 | 0.0027 | 0.0034 | 0.0042 | 81% |
| Mo–O | 1.940 | 1 | 0.0021 | 0.0022 | 0.0024 | 0.0027 | 0.0034 | 0.0042 | 78% |
| Mo–O | 1.941 | 1 | 0.0021 | 0.0022 | 0.0024 | 0.0028 | 0.0035 | 0.0043 | 81% |
| Mo–O | 1.941 | 1 | 0.0021 | 0.0022 | 0.0024 | 0.0028 | 0.0035 | 0.0043 | 81% |
| Mo–O | 1.941 | 1 | 0.0021 | 0.0022 | 0.0024 | 0.0028 | 0.0035 | 0.0043 | 81% |
| Mo–O | 1.942 | 1 | 0.0021 | 0.0022 | 0.0024 | 0.0028 | 0.0035 | 0.0043 | 81% |
| Mo–O | 1.943 | 1 | 0.0021 | 0.0022 | 0.0024 | 0.0028 | 0.0035 | 0.0043 | 78% |
| Mo–O | 1.943 | 1 | 0.0021 | 0.0022 | 0.0024 | 0.0028 | 0.0035 | 0.0043 | 78% |
| Xe–O | 3.426 | 1 | 0.0078 | 0.0189 | 0.0352 | 0.0519 | 0.0771 | 0.1025 | 41% |
| Xe–O | 3.435 | 1 | 0.0076 | 0.0188 | 0.0350 | 0.0516 | 0.0767 | 0.1020 | 41% |
| Xe–O | 3.438 | 1 | 0.0085 | 0.0217 | 0.0406 | 0.0600 | 0.0894 | 0.1188 | 42% |
| Xe–O | 3.477 | 1 | 0.0091 | 0.0252 | 0.0477 | 0.0707 | 0.1054 | 0.1401 | 38% |
| Xe–O | 3.525 | 1 | 0.0108 | 0.0309 | 0.0589 | 0.0874 | 0.1303 | 0.1734 | 33% |
| Xe–O | 3.567 | 1 | 0.0126 | 0.0419 | 0.0810 | 0.1206 | 0.1803 | 0.2400 | 30% |
| Xe–O | 3.583 | 1 | 0.0123 | 0.0383 | 0.0737 | 0.1095 | 0.1636 | 0.2178 | 28% |
| Xe–O | 3.655 | 1 | 0.0130 | 0.0444 | 0.0863 | 0.1286 | 0.1922 | 0.2560 | 23% |
| Xe–O | 3.662 | 1 | 0.0153 | 0.0549 | 0.1071 | 0.1597 | 0.2389 | 0.3181 | 22% |
| Xe–O | 3.708 | 1 | 0.0164 | 0.0572 | 0.1113 | 0.1659 | 0.2482 | 0.3306 | 20% |
| Xe–O | 3.752 | 1 | 0.0177 | 0.0681 | 0.1336 | 0.1996 | 0.2987 | 0.3979 | 16% |
| Xe–O | 3.764 | 1 | 0.0176 | 0.0641 | 0.1252 | 0.1868 | 0.2795 | 0.3723 | 15% |
| Xe–O | 3.837 | 1 | 0.0163 | 0.0560 | 0.1088 | 0.1623 | 0.2427 | 0.3232 | 14% |
| Xe–O | 3.914 | 1 | 0.0220 | 0.0858 | 0.1687 | 0.2520 | 0.3773 | 0.5028 | 8% |
| Xe–O | 3.964 | 1 | 0.0209 | 0.0816 | 0.1604 | 0.2396 | 0.3588 | 0.4780 | 8% |
| Xe–O | 4.152 | 1 | 0.0263 | 0.1086 | 0.2144 | 0.3207 | 0.4804 | 0.6402 | 4% |
| Xe–Xe | 4.152 | 1 | 0.0076 | 0.0252 | 0.0495 | 0.0740 | 0.1108 | 0.1476 | 47% |
| Xe–Xe | 4.225 | 1 | 0.0084 | 0.0290 | 0.0572 | 0.0855 | 0.1281 | 0.1707 | 44% |
| Xe–Xe | 4.256 | 1 | 0.0113 | 0.0430 | 0.0850 | 0.1273 | 0.1907 | 0.2543 | 60% |
| Xe–Xe | 4.269 | 1 | 0.0116 | 0.0443 | 0.0877 | 0.1314 | 0.1969 | 0.2624 | 66% |
| Xe–Xe | 4.275 | 1 | 0.0120 | 0.0468 | 0.0927 | 0.1388 | 0.2080 | 0.2772 | 63% |
| Xe–Xe | 4.302 | 1 | 0.0116 | 0.0447 | 0.0884 | 0.1323 | 0.1983 | 0.2643 | 55% |
| Xe–Xe | 4.303 | 1 | 0.0122 | 0.0477 | 0.0945 | 0.1414 | 0.2120 | 0.2826 | 62% |
| Xe–Xe | 4.304 | 1 | 0.0140 | 0.0563 | 0.1117 | 0.1673 | 0.2507 | 0.3342 | 56% |
| Xe–Xe | 4.311 | 1 | 0.0113 | 0.0431 | 0.0852 | 0.1275 | 0.1911 | 0.2548 | 50% |
| Xe–Xe | 4.312 | 1 | 0.0165 | 0.0686 | 0.1362 | 0.2041 | 0.3059 | 0.4078 | 64% |
| Xe–Xe | 4.316 | 1 | 0.0138 | 0.0552 | 0.1095 | 0.1640 | 0.2459 | 0.3278 | 60% |
| Xe–Xe | 4.333 | 1 | 0.0138 | 0.0552 | 0.1095 | 0.1640 | 0.2458 | 0.3277 | 60% |
| Xe–Xe | 4.346 | 1 | 0.0137 | 0.0549 | 0.1088 | 0.1630 | 0.2443 | 0.3256 | 49% |
| Xe–Xe | 4.498 | 1 | 0.0227 | 0.0992 | 0.1975 | 0.2961 | 0.4439 | 0.5918 | 51% |
| Xe–Xe | 4.539 | 1 | 0.0310 | 0.1408 | 0.2807 | 0.4208 | 0.6310 | 0.8412 | 46% |
| Xe–Xe | 4.547 | 1 | 0.0283 | 0.1274 | 0.2538 | 0.3804 | 0.5704 | 0.7605 | 41% |
| Xe–Xe | 4.703 | 1 | 0.0479 | 0.2253 | 0.4496 | 0.6741 | 1.0110 | 1.3480 | 5% |
| Xe–Xe | 4.709 | 1 | 0.0477 | 0.2242 | 0.4475 | 0.6711 | 1.0064 | 1.3418 | 0% |
| Xe–Xe | 4.733 | 1 | 0.0224 | 0.0983 | 0.1956 | 0.2932 | 0.4396 | 0.5861 | 12% |
| Xe–Xe | 4.750 | 1 | 0.0208 | 0.0903 | 0.1796 | 0.2692 | 0.4036 | 0.5381 | 4% |
| Xe–Xe | 5.276 | 1 | 0.0732 | 0.3517 | 0.7025 | 1.0535 | 1.5801 | 2.1067 | −23% |
| Xe–Xe | 5.380 | 1 | 0.0403 | 0.1872 | 0.3735 | 0.5600 | 0.8398 | 1.1197 | −17% |
| Xe–Xe | 5.380 | 1 | 0.0488 | 0.2297 | 0.4584 | 0.6873 | 1.0308 | 1.3744 | −15% |
| Xe–Xe | 5.380 | 1 | 0.0210 | 0.0913 | 0.1816 | 0.2722 | 0.4081 | 0.5440 | −2% |
| Xe–Xe | 5.380 | 1 | 0.0296 | 0.1338 | 0.2667 | 0.3999 | 0.5996 | 0.7994 | −8% |
| Xe–Xe | 5.380 | 1 | 0.1061 | 0.5160 | 1.0311 | 1.5464 | 2.3194 | 3.0925 | −34% |
| Xe–Xe | 5.380 | 1 | 0.0274 | 0.1232 | 0.2455 | 0.3680 | 0.5518 | 0.7356 | −8% |
| Xe–Xe | 5.508 | 1 | 0.0248 | 0.1101 | 0.2192 | 0.3286 | 0.4927 | 0.6568 | −4% |

Where a shell is narrow, a measurement sees its thermal σ² and the static variance of its lengths added together. By kind, and split at any gap of over 0.2 Å, these are:

| Pair | Contacts in the primitive cell | Mean length (Å) | Static variance (Å²) | Thermal σ² at 20 K (Å²) | At 300 K | Range of lengths (Å) | Range of σ² at 300 K |
| --- | --- | --- | --- | --- | --- | --- | --- |
| Mo–O from 1.67 Å | 12 | 1.702 | 0.0010 | 0.0013 | 0.0014 | 1.669 to 1.734 | 0.0012 to 0.0015 |
| Mo–O from 1.94 Å | 12 | 1.941 | 0.0000 | 0.0021 | 0.0027 | 1.939 to 1.943 | 0.0027 to 0.0028 |
| Xe–O | 16 | 3.679 | 0.0417 | 0.0146 | 0.1479 | 3.426 to 4.152 | 0.0516 to 0.3207 |
| Xe–Xe from 4.15 Å | 20 | 4.409 | 0.0337 | 0.0189 | 0.2413 | 4.152 to 4.750 | 0.0740 to 0.6741 |
| Xe–Xe from 5.28 Å | 8 | 5.383 | 0.0034 | 0.0464 | 0.6520 | 5.276 to 5.508 | 0.2722 to 1.5464 |

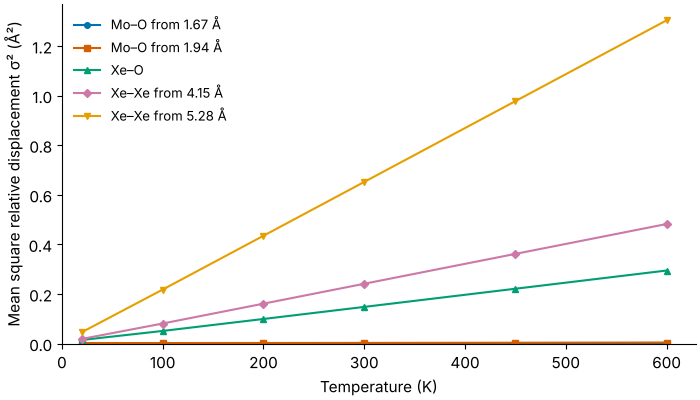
The mean σ² of each kind of near contact in S112. A stiff bond has a small value that rises slowly.

#### Pair distribution

Every pair within 13.5 Å adds a Gaussian of variance σ² at its distance. With ρᵢⱼ(r) the pairs of two elements per Å and per atom, each counted from both of its atoms, ρ the atoms per Å³ and w an element's weight, G(r) = Σ wᵢ·wⱼ·ρᵢⱼ(r)/(⟨w⟩²·r) − 4πr·ρ. Here ρ = 1/25.659. For X-rays w is taken as the atomic number, and for neutrons it is the natural element's scattering length in pymatgen's table. At 300 K, in 1/Å²:

| r (Å) | X-rays | neutrons |
| --- | --- | --- |
| 1.20 | −0.59 | −0.59 |
| 1.30 | −0.64 | −0.64 |
| 1.40 | −0.69 | −0.69 |
| 1.50 | −0.73 | −0.73 |
| 1.60 | −0.55 | −0.32 |
| 1.70 | 1.22 | 3.24 |
| 1.80 | −0.52 | −0.17 |
| 1.90 | 0.46 | 1.81 |
| 2.00 | −0.04 | 0.88 |
| 2.10 | −0.83 | −0.64 |
| 2.20 | −0.31 | 0.43 |
| 2.30 | −0.42 | 0.27 |
| 2.40 | −0.82 | −0.33 |
| 2.50 | −1.01 | 0.07 |
| 2.60 | −0.93 | 1.62 |
| 2.70 | −0.84 | 2.76 |
| 2.80 | −0.89 | 2.63 |
| 2.90 | −1.06 | 1.33 |
| 3.00 | −1.22 | −0.07 |
| 3.10 | −1.30 | −0.81 |
| 3.20 | −1.30 | −1.09 |
| 3.30 | −0.95 | −0.98 |
| 3.40 | 0.68 | −0.06 |
| 3.50 | 0.59 | 0.30 |
| 3.60 | 0.52 | 0.75 |
| 3.70 | 1.34 | 1.16 |
| 3.80 | 0.04 | 0.34 |
| 3.90 | 1.79 | 2.15 |
| 4.00 | 2.26 | 3.26 |
| 4.10 | 1.45 | 2.33 |
| 4.20 | 1.04 | 1.20 |
| 4.30 | 1.16 | 1.35 |
| 4.40 | 0.86 | 0.96 |
| 4.50 | 0.49 | 0.61 |
| 4.60 | 1.13 | 1.85 |
| 4.70 | 1.72 | 2.74 |
| 4.80 | 1.11 | 2.15 |
| 4.90 | 0.26 | 1.09 |
| 5.00 | −0.43 | 0.07 |
| 5.10 | −0.86 | −0.47 |
| 5.20 | −0.90 | −0.49 |
| 5.30 | 0.16 | 0.49 |
| 5.40 | 0.97 | 1.34 |
| 5.50 | 0.01 | 1.10 |
| 5.60 | −0.13 | 0.93 |
| 5.70 | 0.04 | 0.76 |
| 5.80 | −0.76 | 0.49 |
| 5.90 | −1.25 | 0.32 |
| 6.00 | −1.18 | 0.39 |
| 6.10 | −0.87 | 0.63 |
| 6.20 | −0.13 | 0.80 |
| 6.30 | −0.39 | 0.49 |
| 6.40 | −0.92 | −0.03 |
| 6.50 | −0.80 | −0.17 |
| 6.60 | −0.56 | −0.11 |
| 6.70 | −0.55 | −0.46 |
| 6.80 | −0.55 | −0.87 |
| 6.90 | −0.04 | −0.42 |
| 7.00 | 0.79 | 0.90 |
| 7.10 | 0.78 | 1.61 |
| 7.20 | 0.40 | 1.48 |
| 7.30 | 0.59 | 1.21 |
| 7.40 | 0.42 | 0.48 |
| 7.50 | −0.11 | −0.33 |
| 7.60 | 0.23 | −0.06 |
| 7.70 | 0.98 | 0.85 |
| 7.80 | 1.14 | 1.15 |
| 7.90 | 0.98 | 0.86 |
| 8.00 | 0.25 | 0.06 |

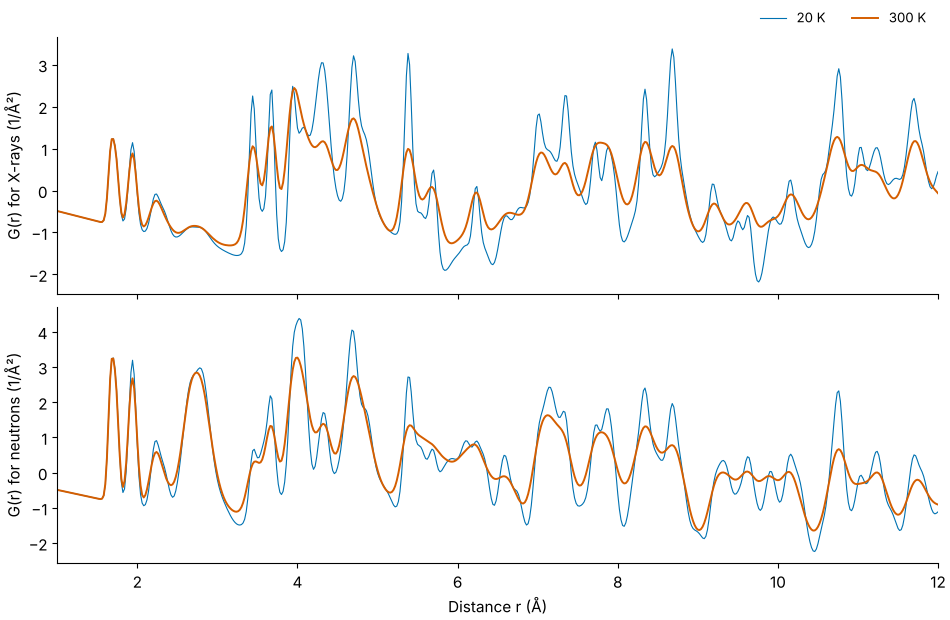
The reduced pair distribution function of S112 at 20 and 300 K, weighted for X-rays and for neutrons. The peaks' widths come from harmonic vibration alone, with no instrument's blur.

#### Kinetic energies and isotopes

An atom's kinetic energy K is half of its share of every mode's energy, and its mean force constant is its mass times its mean square angular frequency. K exceeds the classical 3kT/2 by an amount that, when hot, goes as the force constant over the mass, so among one element's sites the stiffest draws the heavy isotopes most. Modes too soft to count elsewhere are given their classical energy here. For a nominal isotope one unit heavier than the element's mean mass m, whether or not it has one, ln β = (K/kT − 3/2)/(m + 1), to first order in the mass. For the first site below at 300 K that is (57.779/25.852 − 1.5)/(16.00 + 1) = 43.24×10⁻³. Between two phases at equilibrium the difference of their 1000 ln β is the vibrational part of the fractionation, per thousand. In the heaviest elements the nucleus's size matters more.

| Element | Atoms | Nearest neighbour (Å) | K at 20 K (meV) | K at 300 K | K at 600 K | Force constant (N/m) | 1000 ln β at 300 K | At 600 K |
| --- | --- | --- | --- | --- | --- | --- | --- | --- |
| O | 1 | 1.670 | 40.715 | 57.779 | 88.912 | 312 | 43.24 | 12.92 |
| O | 1 | 1.734 | 43.446 | 57.605 | 88.449 | 294 | 42.84 | 12.39 |
| O | 1 | 1.671 | 40.533 | 57.638 | 88.816 | 309 | 42.92 | 12.81 |
| O | 1 | 1.734 | 43.348 | 57.549 | 88.416 | 293 | 42.71 | 12.36 |
| O | 1 | 1.940 | 43.339 | 55.659 | 86.879 | 246 | 38.41 | 10.61 |
| O | 1 | 1.940 | 43.174 | 55.561 | 86.823 | 245 | 38.19 | 10.54 |
| O | 1 | 1.671 | 40.479 | 57.626 | 88.811 | 309 | 42.89 | 12.81 |
| O | 1 | 1.734 | 43.378 | 57.568 | 88.427 | 294 | 42.76 | 12.37 |
| O | 1 | 1.671 | 40.503 | 57.643 | 88.822 | 309 | 42.93 | 12.82 |
| O | 1 | 1.734 | 43.395 | 57.576 | 88.431 | 294 | 42.77 | 12.37 |
| O | 1 | 1.939 | 43.065 | 55.512 | 86.799 | 244 | 38.08 | 10.52 |
| O | 1 | 1.939 | 43.048 | 55.502 | 86.793 | 244 | 38.06 | 10.51 |
| O | 1 | 1.671 | 40.635 | 57.684 | 88.843 | 310 | 43.02 | 12.84 |
| O | 1 | 1.734 | 43.315 | 57.527 | 88.402 | 293 | 42.66 | 12.34 |
| O | 1 | 1.669 | 40.756 | 57.800 | 88.925 | 312 | 43.29 | 12.94 |
| O | 1 | 1.734 | 43.401 | 57.581 | 88.435 | 294 | 42.79 | 12.38 |
| O | 1 | 1.940 | 43.102 | 55.515 | 86.797 | 244 | 38.09 | 10.51 |
| O | 1 | 1.940 | 43.289 | 55.626 | 86.859 | 246 | 38.34 | 10.59 |
| Mo | 1 | 1.671 | 26.241 | 47.505 | 82.487 | 792 | 3.48 | 0.98 |
| Mo | 1 | 1.670 | 26.318 | 47.529 | 82.501 | 794 | 3.49 | 0.99 |
| Mo | 1 | 1.671 | 26.243 | 47.516 | 82.493 | 793 | 3.49 | 0.98 |
| Mo | 1 | 1.671 | 26.242 | 47.519 | 82.495 | 793 | 3.49 | 0.99 |
| Mo | 1 | 1.669 | 26.322 | 47.533 | 82.503 | 794 | 3.49 | 0.99 |
| Mo | 1 | 1.671 | 26.245 | 47.504 | 82.486 | 791 | 3.48 | 0.98 |
| Xe | 1 | 3.477 | 3.212 | 38.824 | 77.579 | 5 | 0.01 | 0.00 |
| Xe | 1 | 4.152 | 3.352 | 38.835 | 77.584 | 6 | 0.02 | 0.00 |
| Xe | 1 | 3.426 | 3.639 | 38.859 | 77.597 | 8 | 0.02 | 0.01 |
| Xe | 1 | 3.435 | 3.444 | 38.843 | 77.589 | 7 | 0.02 | 0.00 |
| Xe | 1 | 4.302 | 2.979 | 38.806 | 77.570 | 3 | 0.01 | 0.00 |
| Xe | 1 | 3.438 | 3.381 | 38.838 | 77.586 | 6 | 0.02 | 0.00 |

### Limits

As a test, six supercells were drawn from the harmonic phonons' own distribution of displacements, with zero-point motion. This is the rms force that the harmonic constants miss in them, as a share of the whole, at the first of 100, 300 and 600 K where it passes 40%. The test's supercell is smaller than the phonons', and has harmonic constants of its own. A large share need not shift an element's mean frequency much.

| T (K) | All atoms of S112 | O | Mo | Xe |
| --- | --- | --- | --- | --- |
| 100 | 18% | 17% | 19% | 53% |
| 600 | 48% | 42% | 41% | 95% |

The motion is harmonic, so the peaks are symmetric. These values have no error bar of their own. With the force constants interpolated between the supercell's own wave vectors, S112 has imaginary modes down to 0.67i THz, which are left out of any sum that meets them. At q = (−1/10, −1/6, 2/15) in the conventional cell's reciprocal axes, interpolation gives 0.67i THz, and a supercell that holds that wave vector gives 0.22 THz. So that mode is an artefact of the interpolation. False softness tends to overstate the atoms' thermal motion, and makes other values that hang on the lowest modes less sure. In S112 48% of the rms force at 600 K isn't harmonic, so its values at that temperature and above are rough. For Xe in S112 53% of the rms force isn't harmonic at 100 K, so that element's motion is rough from there. No separate long-range electric term is added to the phonons, so the splitting of longitudinal from transverse optical modes is missing at Γ and rough near it. The list of Mo–O contacts stops at a gap after 1.943 Å. The next, at 2.214 Å, is still a close one, so the count doesn't give the coordination number. The Xe–O shell has no clear end, as the next distance after 4.152 Å is 4.474 Å. A shell ends at the widest gap in its distances that begins within 1.35 times the shortest. For loose contacts a small change of structure can move that end far, so their counts and means can't be compared between polymorphs. The Xe–O contacts stop at 4.152 Å, and the next is at 4.474 Å. The Xe–Xe contacts stop at 5.508 Å, and the next is at 6.455 Å.

## Optical properties of MoXeO3 in polymorph S112

It is one ordered structure, in space group P1.

#### Set-up

The cell has 30 atoms, and these vectors in Å, which fix the axes x, y and z and all fractional coordinates: a₁ = (5.3324, 0.0279, -0.0029); a₂ = (2.1651, 8.0060, -0.0122); a₃ = (1.6674, 0.0285, 17.9568). The ground state is that of r²SCAN+rVV10 in VASP, at 600 eV on a 4×2×1 mesh, with 240 valence electrons.

```
       N       E                     dE             d eps       ncg     rms          rms(c)
DAV:   1    -0.453883755693E+03   -0.45388E+03   -0.66819E+00  2608   0.158E+01    0.582E+00
DAV:   2    -0.453444903273E+03    0.43885E+00   -0.34236E+00  2984   0.164E+01    0.494E+00
DAV:   3    -0.453113406779E+03    0.33150E+00   -0.53948E-01  2968   0.640E+00    0.109E+00
DAV:   4    -0.453122061419E+03   -0.86546E-02   -0.13578E-01  2656   0.161E+00    0.424E-01
DAV:   5    -0.453123020178E+03   -0.95876E-03   -0.68245E-03  2832   0.521E-01    0.230E-01
DAV:   6    -0.453123057250E+03   -0.37072E-04   -0.11217E-03  2696   0.223E-01    0.868E-02
DAV:   7    -0.453123091850E+03   -0.34600E-04   -0.39736E-04  2736   0.128E-01    0.320E-02
DAV:   8    -0.453123107798E+03   -0.15948E-04   -0.34385E-05  1864   0.503E-02    0.177E-02
DAV:   9    -0.453123121199E+03   -0.13401E-04   -0.15997E-05  1296   0.307E-02    0.847E-03
DAV:  10    -0.453123126145E+03   -0.49467E-05   -0.11379E-05  1168   0.205E-02
   1 F= -.45312313E+03 E0= -.45312313E+03  d E =-.421662E-54
```

Its density was then held while many empty bands were found on other meshes. ε₂ is the sum of the squared dipoles of all the vertical transitions at each energy, integrated by tetrahedra, and ε₁ follows from it by the Kramers–Kronig relation. This treats electrons and holes as independent, so it has no excitons, no local fields and no transitions that need a phonon. These are the optical run's main settings.

```
ENCUT = 600
NBANDS = 339
ISMEAR = -5
SIGMA = 0.03
METAGGA = R2SCAN
LUSE_VDW = True
BPARAM = 11.95
CPARAM = 0.0093
ICHARG = 11
LOPTICS = True
OMEGAMAX = 120
NEDOS = 12001
CSHIFT = 1e-06
```

#### Convergence

On the 4×3×1 mesh VASP's real part begins with the static tensor:

```
  frequency dependent      REAL DIELECTRIC FUNCTION (independent particle, no local field effects) density-density
     E(ev)        X           Y           Z          XY          YZ          ZX
    0.000000    3.601882    3.594131    3.564452   -0.120830    0.169676   -0.180774
```

On the 5×4×2 mesh VASP's real part begins with the static tensor:

```
  frequency dependent      REAL DIELECTRIC FUNCTION (independent particle, no local field effects) density-density
     E(ev)        X           Y           Z          XY          YZ          ZX
    0.000000    3.594050    3.590909    3.559791   -0.120532    0.170478   -0.181665
```

| Mesh | Distinct points | Bands | Complete to (eV) | Least direct gap (eV) | ε₁(0) along x | Along y | Along z | Mean |
| --- | --- | --- | --- | --- | --- | --- | --- | --- |
| 4×3×1 | 7 | 352 | 26.42 | 1.567 | 3.602 | 3.594 | 3.564 | 3.587 |
| 5×4×2 | 22 | 352 | 26.42 | 1.563 | 3.594 | 3.591 | 3.560 | 3.582 |

A run is complete up to its top band's lowest level, measured from the valence top. VASP rounds the number of bands up to suit its processors, so two meshes can have unlike numbers. The finer mesh is the one used from here on. As a check, the static limit was also summed directly from the dipoles at the mesh's points, as ε = 1 + (8π e²/V) Σ w r²/ΔE, where r² is the squared dipole as a mean over x, y and z, with e² = 14.400 eV Å, V = 765.55 Å³ and w each point's weight with its spins. That gives 3.584, against 3.582 from VASP. Up to 24 eV, where both runs are complete, this sum is 3.518 on the coarser mesh and 3.517 on the finer. The table shows how this sum and the oscillator strengths build up with the transitions' energy.

| Up to (eV) | ε₁(0) so far | Electrons' worth of strength |
| --- | --- | --- |
| 2 | 1.001 | 0.00 |
| 3 | 1.012 | 0.04 |
| 4 | 1.224 | 1.64 |
| 5 | 1.695 | 7.02 |
| 6 | 1.984 | 11.69 |
| 7 | 2.155 | 15.63 |
| 8 | 2.322 | 20.87 |
| 9 | 2.553 | 30.10 |
| 10 | 2.769 | 40.94 |
| 12 | 3.107 | 63.41 |
| 14 | 3.249 | 76.62 |
| 16 | 3.339 | 87.71 |
| 18 | 3.399 | 97.36 |
| 20 | 3.445 | 106.43 |
| 22 | 3.490 | 117.44 |
| 24 | 3.517 | 125.46 |
| 26 | 3.538 | 132.55 |
| 28 | 3.551 | 138.03 |
| 30 | 3.558 | 141.13 |
| all | 3.584 | 165.05 |

A complete set of bands would give about the cell's 240 electrons, so 75 are missing, all in transitions above 26.42 eV. One electron's strength at the energy ΔE adds (4π e² ħ²/mV)/ΔE² = 1.80 eV²/ΔE² to the static permittivity. So the permittivity here is too low, by at most 75 × 1.80/26.42² = 0.19, and by less as far as those transitions lie higher.

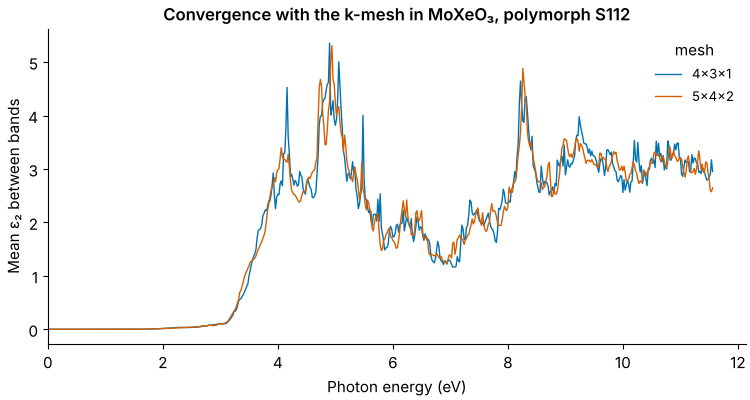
The mean ε₂ of transitions between bands on each k-mesh, as calculated, with no shift and no further smoothing.

#### The gap

The band edges were sought on the finer mesh and in a further run at the held density, at Γ and at the band edges' own points. These are VASP's levels in eV round the gap, where the edges and the least direct gap lie.

```
 k-point     1 :       0.0000    0.0000    0.5000
  band No.  band energies     occupation
    119      -1.8902      2.00000
    120      -1.8056      2.00000
    121      -0.2425      0.00000
    122      -0.2333      0.00000
```

So r²SCAN+rVV10 has the valence top at (0, 0, 0.5) and the conduction bottom at (0, 0, 0.5), and its gap is -0.2425 − (-1.8056) = 1.563 eV. The least direct gap is 1.563 eV, at (0, 0, 0.5).

A semilocal functional tends to make gaps too narrow, so the levels were calculated again in the hybrid HSE06. A gap needs fewer k-points than a spectrum does. It was run at 500 eV on a 3×2×1 mesh, with the band edges' own points added at no weight where the mesh lacks them. r²SCAN was run first with the same settings and no rVV10, to give the starting orbitals and a gap to compare with.

```
 k-point     5 :       0.0000    0.0000    0.5000
  band No.  band energies     occupation
    119      -1.8826      2.00000
    120      -1.7990      2.00000
    121      -0.2397      0.00000
    122      -0.2302      0.00000
 k-point     1 :       0.0000    0.0000    0.0000
  band No.  band energies     occupation
    119      -1.8824      2.00000
    120      -1.8026      2.00000
    121      -0.2398      0.00000
    122      -0.2303      0.00000
```

Its gap is -0.2398 − (-1.7990) = 1.559 eV, and its least direct gap among these few points 1.559 eV. The hybrid then took these settings and cycles.

```
ENCUT = 500
NBANDS = 144
GGA = PE
LHFCALC = True
HFSCREEN = 0.20787
PRECFOCK = Fast
```

```
       N       E                     dE             d eps       ncg     rms          rms(c)
DAV:   1    -0.251570005986E+03   -0.25157E+03   -0.57217E+00  1984   0.122E+01    0.537E+00
DAV:   2    -0.251573572951E+03   -0.35670E-02   -0.23105E-01  2320   0.364E+00    0.396E+00
DAV:   3    -0.251549206801E+03    0.24366E-01   -0.45558E-02  2320   0.116E+00    0.297E+00
DAV:   4    -0.251543160900E+03    0.60459E-02   -0.13211E-02  2304   0.602E-01    0.220E+00
DAV:   5    -0.251539317735E+03    0.38432E-02   -0.62364E-03  2000   0.415E-01    0.162E+00
DAV:   6    -0.251538181976E+03    0.11358E-02   -0.23673E-03  1504   0.237E-01    0.119E+00
DAV:   7    -0.251537633570E+03    0.54841E-03   -0.51995E-04  1072   0.139E-01    0.888E-01
DAV:   8    -0.251537406264E+03    0.22731E-03   -0.52354E-04   960   0.860E-02
   1 F= -.25153741E+03 E0= -.25153741E+03  d E =-.469667E-48
```

These are its levels at every point that was run.

```
 k-point     1 :       0.0000    0.0000    0.0000
  band No.  band energies     occupation
    119      -2.3719      2.00000
    120      -2.2894      2.00000
    121       0.0224      0.00000
    122       0.0306      0.00000
 k-point     2 :       0.3333    0.0000    0.0000
  band No.  band energies     occupation
    119      -2.3639      2.00000
    120      -2.3305      2.00000
    121       0.9146      0.00000
    122       0.9322      0.00000
 k-point     3 :       0.0000    0.5000    0.0000
  band No.  band energies     occupation
    119      -2.4358      2.00000
    120      -2.3155      2.00000
    121       0.7283      0.00000
    122       0.7354      0.00000
 k-point     4 :       0.3333    0.5000    0.0000
  band No.  band energies     occupation
    119      -2.3591      2.00000
    120      -2.3504      2.00000
    121       0.5209      0.00000
    122       0.7449      0.00000
 k-point     5 :       0.0000    0.0000    0.5000
  band No.  band energies     occupation
    119      -2.3722      2.00000
    120      -2.2861      2.00000
    121       0.0225      0.00000
    122       0.0307      0.00000
```

The valence top lies at (0, 0, 0.5) and the conduction bottom at Γ, so the gap is 0.0224 − (-2.2861) = 2.308 eV. Among these points the least direct gap is 2.309 eV, at (0, 0, 0.5). At the same settings the hybrid thus changes the gap by +0.749 eV. Those settings, with no rVV10, a lower cutoff and fewer points, take the gap from r²SCAN+rVV10's 1.563 to 1.559 eV, which no error bar here covers. Against the gap of the spectrum's own bands, HSE06's lies 2.3085 − 1.5631 = 0.7454 eV higher. Moving all their empty levels up by that puts their least direct gap at 1.563 + 0.745 = 2.31 eV.

For an error bar both were run again on a 2×1×1 mesh. First r²SCAN, then HSE06:

```
 k-point     3 :       0.0000    0.0000    0.5000
  band No.  band energies     occupation
    119      -1.8811      2.00000
    120      -1.7969      2.00000
    121      -0.2318      0.00000
    122      -0.2222      0.00000
 k-point     1 :       0.0000    0.0000    0.0000
  band No.  band energies     occupation
    119      -1.8809      2.00000
    120      -1.8004      2.00000
    121      -0.2319      0.00000
    122      -0.2223      0.00000
```

```
 k-point     1 :       0.0000    0.0000    0.0000
  band No.  band energies     occupation
    119      -2.3785      2.00000
    120      -2.2973      2.00000
    121       0.0623      0.00000
    122       0.0672      0.00000
```

Here the gaps are -0.2319 − (-1.7969) = 1.565 eV and 0.0623 − (-2.2973) = 2.360 eV, so the hybrid's change is +0.795 eV. HSE06's gaps on the two meshes differ by |2.3085 − 2.3596| = 0.0511 eV.

Heavy atoms' orbitals make up part of the band edges, so r²SCAN was also run with spinors and spin–orbit coupling, self-consistently on a 3×2×1 mesh with the band edges' own points added. Without the coupling it gave edges that are already printed above. These are the edges with it, where each level holds one electron.

```
 k-point     7 :       0.0000    0.0000    0.5000
  band No.  band energies     occupation
    237      -1.5398      1.00000
    238      -1.5398      1.00000
    239      -1.4497      1.00000
    240      -1.4497      1.00000
    241      -0.2359      0.00000
    242      -0.2359      0.00000
    243      -0.2258      0.00000
    244      -0.2258      0.00000
 k-point     1 :       0.0000    0.0000    0.0000
  band No.  band energies     occupation
    237      -1.5399      1.00000
    238      -1.5398      1.00000
    239      -1.4511      1.00000
    240      -1.4510      1.00000
    241      -0.2360      0.00000
    242      -0.2360      0.00000
    243      -0.2260      0.00000
    244      -0.2260      0.00000
```

The gap goes from -0.2398 − (-1.7990) = 1.559 eV to -0.2360 − (-1.4497) = 1.214 eV, a change of -0.345 eV. Added to HSE06's gap, that gives 1.96 eV. The spectrum below leaves the coupling out.

#### Which transitions are allowed

A transition's oscillator strength along an axis is f = ΔE |r|² / (ħ²/2m), with r the dipole between its two states, read from VASP's file WAVEDER. It is added up over degenerate levels, for one spin. ħ²/2m is 3.810 eV Å². Here and below, physical constants are CODATA's. V1 is the highest filled band and C1 the lowest empty one. Here a transition counts as allowed if f reaches 0.05 along some axis, as forbidden if it stays under 0.001, and as weak in between. These are the lowest at the points of the further run, among those from at most the 11 highest filled bands to at most the 7 lowest empty ones, with r²SCAN+rVV10's own energies.

At (0, 0, 0.5):

| ΔE (eV) | From | To | r² along x, y, z (Å²) | f along x | f along y | f along z | Kind |
| --- | --- | --- | --- | --- | --- | --- | --- |
| 1.563 | V1 (Xe p 99%) | C1 (Mo d 70% and O p 27%) | 0.0000, 0.0000, 0.0002 | 0.0000 | 0.0000 | 0.0001 | forbidden |
| 1.572 | V1 (Xe p 99%) | C2 (Mo d 65% and O p 31%) | 0.0001, 0.0003, 0.0043 | 0.0000 | 0.0001 | 0.0018 | weak |
| 1.648 | V2 (Xe p 99%) | C1 (Mo d 70% and O p 27%) | 0.0001, 0.0001, 0.0008 | 0.0000 | 0.0001 | 0.0004 | forbidden |
| 1.657 | V2 (Xe p 99%) | C2 (Mo d 65% and O p 31%) | 0.0008, 0.0011, 0.0013 | 0.0003 | 0.0005 | 0.0006 | forbidden |
| 1.668 | V3 (Xe p 98%) | C1 (Mo d 70% and O p 27%) | 0.0000, 0.0000, 0.0056 | 0.0000 | 0.0000 | 0.0024 | weak |
| 1.677 | V3 (Xe p 98%) | C2 (Mo d 65% and O p 31%) | 0.0005, 0.0008, 0.0000 | 0.0002 | 0.0003 | 0.0000 | forbidden |
| 1.711 | V4 (Xe p 99%) | C1 (Mo d 70% and O p 27%) | 0.0000, 0.0000, 0.0001 | 0.0000 | 0.0000 | 0.0001 | forbidden |
| 1.720 | V4 (Xe p 99%) | C2 (Mo d 65% and O p 31%) | 0.0006, 0.0006, 0.0000 | 0.0003 | 0.0003 | 0.0000 | forbidden |
| 1.738 | V5 (Xe p 99%) | C1 (Mo d 70% and O p 27%) | 0.0000, 0.0000, 0.0000 | 0.0000 | 0.0000 | 0.0000 | forbidden |
| 1.747 | V5 (Xe p 99%) | C2 (Mo d 65% and O p 31%) | 0.0000, 0.0001, 0.0043 | 0.0000 | 0.0001 | 0.0019 | weak |
| 1.800 | V6 (Xe p 98%) | C1 (Mo d 70% and O p 27%) | 0.0000, 0.0000, 0.0031 | 0.0000 | 0.0000 | 0.0015 | weak |
| 1.809 | V6 (Xe p 98%) | C2 (Mo d 65% and O p 31%) | 0.0000, 0.0000, 0.0009 | 0.0000 | 0.0000 | 0.0004 | forbidden |

At Γ:

| ΔE (eV) | From | To | r² along x, y, z (Å²) | f along x | f along y | f along z | Kind |
| --- | --- | --- | --- | --- | --- | --- | --- |
| 1.567 | V1 (Xe p 99%) | C1 (Mo d 70% and O p 27%) | 0.0008, 0.0020, 0.0034 | 0.0003 | 0.0008 | 0.0014 | weak |
| 1.576 | V1 (Xe p 99%) | C2 (Mo d 65% and O p 31%) | 0.0001, 0.0001, 0.0001 | 0.0000 | 0.0001 | 0.0001 | forbidden |
| 1.647 | V2 (Xe p 99%) | C1 (Mo d 70% and O p 27%) | 0.0009, 0.0012, 0.0003 | 0.0004 | 0.0005 | 0.0001 | forbidden |
| 1.657 | V2 (Xe p 99%) | C2 (Mo d 65% and O p 31%) | 0.0001, 0.0002, 0.0020 | 0.0001 | 0.0001 | 0.0009 | forbidden |
| 1.665 | V3 (Xe p 98%) | C1 (Mo d 70% and O p 27%) | 0.0005, 0.0007, 0.0011 | 0.0002 | 0.0003 | 0.0005 | forbidden |
| 1.675 | V3 (Xe p 98%) | C2 (Mo d 65% and O p 31%) | 0.0001, 0.0001, 0.0058 | 0.0000 | 0.0000 | 0.0025 | weak |
| 1.711 | V4 (Xe p 99%) | C1 (Mo d 70% and O p 27%) | 0.0003, 0.0004, 0.0000 | 0.0001 | 0.0002 | 0.0000 | forbidden |
| 1.720 | V4 (Xe p 99%) | C2 (Mo d 65% and O p 31%) | 0.0001, 0.0000, 0.0001 | 0.0001 | 0.0000 | 0.0000 | forbidden |
| 1.738 | V5 (Xe p 99%) | C1 (Mo d 70% and O p 27%) | 0.0000, 0.0000, 0.0025 | 0.0000 | 0.0000 | 0.0011 | weak |
| 1.747 | V5 (Xe p 99%) | C2 (Mo d 65% and O p 31%) | 0.0000, 0.0001, 0.0009 | 0.0000 | 0.0000 | 0.0004 | forbidden |
| 1.802 | V6 (Xe p 98%) | C1 (Mo d 70% and O p 27%) | 0.0002, 0.0002, 0.0021 | 0.0001 | 0.0001 | 0.0010 | weak |
| 1.811 | V6 (Xe p 98%) | C2 (Mo d 65% and O p 31%) | 0.0001, 0.0002, 0.0024 | 0.0001 | 0.0001 | 0.0011 | weak |

The lowest transition, at (0, 0, 0.5), goes from Xe p 99% to Mo d 70% and O p 27%. It is forbidden. None of the transitions listed is allowed.

#### The spectrum

These are rows of VASP's imaginary part, every 0.1 eV and then every 0.5, on the 5×4×2 mesh, from just under the gap, before any shift.

```
  frequency dependent IMAGINARY DIELECTRIC FUNCTION (independent particle, no local field effects) density-density
     E(ev)      X         Y         Z        XY        YZ        ZX
    1.300000    0.000000    0.000000    0.000000    0.000000    0.000000    0.000000
    1.400000    0.000000    0.000000    0.000000    0.000000    0.000000    0.000000
    1.500000    0.000000    0.000000    0.000000    0.000000    0.000000    0.000000
    1.600000    0.000135    0.000250    0.000711    0.000125    0.000302    0.000114
    1.700000    0.000932    0.001494    0.004287    0.000722    0.001051    0.000192
    1.800000    0.002734    0.003882    0.010632    0.001800    0.001625   -0.000026
    1.900000    0.006014    0.007107    0.017400    0.003633    0.001735   -0.000133
    2.000000    0.008198    0.009661    0.020566    0.004274    0.002561    0.000571
    2.100000    0.013132    0.014272    0.025091    0.006661    0.003290    0.000884
    2.200000    0.016682    0.021136    0.034174    0.007716    0.005056    0.000968
    2.300000    0.020441    0.025537    0.038837    0.008510    0.002816    0.000113
    2.400000    0.024690    0.026740    0.045785    0.008193    0.004347   -0.002076
    2.500000    0.024241    0.030221    0.061488    0.006920    0.004518   -0.004850
    2.600000    0.025196    0.032075    0.066780    0.006110    0.004565   -0.005985
    2.700000    0.034703    0.044913    0.114629    0.007128    0.011690   -0.010026
    2.800000    0.045557    0.050675    0.131913    0.008326    0.016529   -0.016169
    2.900000    0.044573    0.051785    0.119704    0.014649    0.005852   -0.016020
    3.000000    0.056960    0.070529    0.187860    0.023661    0.015186   -0.023938
    3.100000    0.083030    0.100652    0.194783    0.024415    0.013608   -0.021588
    3.200000    0.270385    0.331829    0.225228    0.163563    0.012417   -0.017518
    3.300000    0.517039    0.623283    0.359554    0.344867    0.023973   -0.006501
    3.400000    1.064903    1.183945    0.408523    0.701601   -0.000099   -0.011887
    3.500000    1.459751    1.612833    0.486194    0.839970    0.002098   -0.013114
    3.600000    1.563312    1.714625    0.658205    0.716761    0.029835   -0.055077
    3.700000    2.027200    2.074830    0.718726    0.446634    0.071923   -0.125034
    3.800000    2.726088    2.512512    0.729844    0.371765    0.069188   -0.131174
    3.900000    3.590412    3.621630    0.936694   -0.061053    0.076060   -0.256773
    4.000000    3.713682    4.293009    0.938184   -0.371799    0.276044   -0.237158
    4.100000    4.333394    4.247824    1.082087   -0.353246    0.176034   -0.169214
    4.200000    4.196884    3.577268    1.314348   -0.150041    0.350283   -0.361808
    4.300000    3.368007    2.943608    1.288301   -0.561851    0.303489   -0.367014
    4.400000    3.130708    2.755727    1.359288   -0.122785    0.263079   -0.296000
    4.500000    3.327134    3.539332    1.239673   -0.137543    0.116326   -0.169951
    4.600000    3.551760    3.682362    1.526576   -0.739066    0.284502   -0.181837
    4.700000    4.660520    4.009885    3.113652   -1.403311    0.825583   -0.993932
    4.800000    4.626523    4.242490    2.896873   -1.683742    0.817538   -0.814909
    4.900000    4.439022    4.275148    3.836570   -1.984704    1.808601   -2.074163
    5.000000    4.420403    4.066062    4.157611   -2.343899    1.913603   -2.076166
    5.100000    3.708940    3.253404    3.805388   -2.039553    1.769898   -1.884927
    5.200000    3.123804    3.057649    3.141106   -1.291707    1.070557   -1.138930
    5.300000    2.875865    2.484798    2.722045   -0.978130    0.869421   -0.886072
    5.400000    2.647309    2.702219    2.474799   -0.652429    0.944449   -1.207167
    5.500000    2.591692    2.927845    2.294717    0.048059    0.662421   -0.698352
    5.600000    1.954905    1.944016    2.746876   -0.066582    0.684527   -0.545865
    5.700000    2.123668    1.737119    2.507231   -0.199958    0.123973   -0.242239
    5.800000    1.243792    1.363285    1.620431    0.215778    0.064269   -0.113005
    5.900000    1.484271    1.785394    2.116595    0.408578   -0.164407   -0.031553
    6.000000    1.198328    1.354885    2.394502    0.020331    0.176416    0.023838
    6.100000    1.367553    1.419903    2.238384    0.330167    0.115105    0.155663
    6.200000    1.824930    1.794975    2.960614    0.667530    0.065253   -0.042706
    6.300000    1.327298    1.475189    3.334407    0.557943   -0.129063   -0.300858
    6.400000    1.218580    1.295183    3.661541    0.485137   -0.019346   -0.023557
    6.500000    1.171893    1.265416    4.695449    0.372081    0.044876    0.018517
    6.600000    1.055876    1.081265    3.047645    0.262327   -0.059115    0.062670
    6.700000    0.992275    0.969766    2.230510    0.085523   -0.120421    0.097935
    6.800000    0.894309    0.918504    2.176079   -0.038713   -0.177878    0.123332
    6.900000    0.937867    0.927445    1.946018   -0.137767    0.167232   -0.136101
    7.000000    0.987663    1.082180    2.077360   -0.233500    0.025811    0.040890
    7.100000    1.051016    1.304282    2.090684   -0.367410   -0.119037    0.201215
    7.200000    1.449698    1.489346    2.125142   -0.458503   -0.316431    0.269934
    7.300000    1.658875    1.439167    2.154441   -0.420848   -0.105509    0.062946
    7.400000    1.790812    1.698610    2.453245   -0.520948   -0.193434    0.081106
    7.500000    1.813790    1.795061    2.616153   -0.496196   -0.158511    0.145326
    7.600000    1.735977    1.755830    2.136286   -0.330161   -0.179271    0.159942
    7.700000    2.006151    2.012866    2.380633   -0.106012   -0.278274    0.124266
    7.800000    1.983468    1.929340    2.357582   -0.137032   -0.166452    0.283530
    7.900000    2.138182    1.989929    1.984061   -0.041748   -0.101156    0.118847
    8.000000    2.567969    2.400987    1.797319    0.518065    0.003596    0.048257
    8.100000    2.781150    2.705278    2.682776    0.620775    0.028322    0.008534
    8.200000    2.512931    2.568130    5.155277   -0.191224   -0.032669    0.148159
    8.300000    2.573462    2.593604    8.124475   -0.431577   -0.262988    0.074623
    8.400000    2.930961    2.865519    4.621606    0.147770    0.117629   -0.324193
    8.500000    2.452967    2.248969    3.805494   -0.177049    0.209124   -0.245907
    8.600000    2.302036    2.170914    3.264446    0.122077    0.275630   -0.182437
    8.700000    3.135301    3.355718    3.195008    1.013722    0.129851   -0.239541
    8.800000    2.631728    2.808598    2.667690    0.295957    0.298230   -0.267345
    8.900000    2.576881    2.728964    3.527734   -0.132001    0.348531   -0.365546
    9.000000    2.922194    3.148102    4.488253   -0.280851    0.574655   -0.609959
    9.100000    3.200193    2.884862    3.975720   -0.072723   -0.178800   -0.014595
    9.200000    3.593220    3.209308    3.957268   -0.133611    0.175701   -0.095796
    9.300000    3.219422    2.945278    3.979671   -0.422487    0.059423    0.056123
    9.400000    2.819762    2.678845    3.966595   -0.466280    0.061197    0.135663
    9.500000    2.660163    2.798534    3.750397   -0.480804   -0.310253    0.363731
    9.600000    2.815024    2.932888    4.296899   -0.061887   -0.133695    0.386864
    9.700000    2.723474    3.066820    3.854375   -0.111395   -0.305964    0.383379
    9.800000    2.693568    3.036550    3.670367   -0.146121   -0.122778    0.305811
    9.900000    2.636073    3.001369    3.717431   -0.050867   -0.069680    0.147452
   10.000000    2.365234    3.037267    3.373094   -0.227584   -0.051436    0.117451
   10.100000    2.751931    2.643841    2.982339   -0.180794   -0.131795    0.154762
   10.200000    2.789786    3.167375    3.219695   -0.056235    0.052838    0.227504
   10.300000    2.548653    2.792375    2.987327    0.039426   -0.109233    0.061751
   10.400000    2.575262    2.886550    3.130197   -0.081596    0.254396   -0.005752
   10.500000    3.363138    2.916598    3.060594    0.041182    0.220245   -0.048003
   10.600000    3.277769    3.163419    3.255237   -0.191871    0.222295    0.034900
   10.700000    3.188634    3.427082    3.247505    0.218648    0.071244   -0.050265
   10.800000    2.895599    3.290944    3.908668   -0.021145   -0.027946    0.032352
   10.900000    2.798905    3.234560    3.545390   -0.033695   -0.119223   -0.129678
   11.000000    3.236314    3.318048    3.106351    0.026096    0.081937   -0.076124
   11.100000    2.841618    3.101112    2.855229    0.027822    0.041002   -0.210261
   11.200000    2.750329    2.965770    3.059228    0.216231   -0.038594   -0.062516
   11.300000    2.704654    3.018817    3.578038    0.373517    0.143615   -0.009983
   11.400000    2.896741    2.794677    3.105086    0.635880   -0.033417   -0.050129
   11.500000    2.624191    2.630747    3.150170    0.523340   -0.063337   -0.080429
   12.000000    2.088658    2.418539    2.363421    0.211672   -0.093768    0.014223
   12.500000    1.398012    1.370615    1.503304    0.026491   -0.004715   -0.028794
   13.000000    1.257813    1.138851    1.146342    0.018054   -0.041925   -0.005940
   13.500000    1.556273    1.165832    1.202649   -0.083775   -0.069896   -0.032941
   14.000000    1.526758    1.224086    1.226228   -0.073691    0.048290    0.010101
   14.500000    1.450128    1.156323    1.123767   -0.055847    0.001345    0.004952
   15.000000    0.978858    1.032930    1.030051    0.004937   -0.032272   -0.024433
   15.500000    0.857078    0.988446    0.950490    0.031936    0.026803   -0.040815
   16.000000    0.797954    0.871561    0.905774   -0.017972    0.022843   -0.035615
   16.500000    0.789950    0.857404    0.785658   -0.041364    0.011343   -0.032059
   17.000000    0.825464    0.892067    0.807456    0.018991   -0.001164    0.000902
   17.500000    0.786029    0.804317    0.763415    0.054450    0.013617    0.007160
   18.000000    0.748807    0.702645    0.710280    0.007815    0.015375   -0.013106
   18.500000    0.688646    0.697008    0.645441   -0.001083   -0.017028    0.041241
   19.000000    0.641461    0.702094    0.658251   -0.020659   -0.015010    0.011228
   19.500000    0.681559    0.673365    0.717039   -0.032048   -0.000351    0.021931
   20.000000    0.705393    0.657279    0.639703   -0.008970    0.018022   -0.028176
   20.500000    0.736484    0.785990    0.529419    0.111422   -0.010330    0.008206
   21.000000    0.875636    0.890814    0.494698    0.119462   -0.052200    0.036344
   21.500000    0.872317    0.863744    0.676442    0.022306   -0.051861    0.061417
   22.000000    0.612844    0.625242    0.642401   -0.000087   -0.036926    0.061092
   22.500000    0.607772    0.594709    0.577177   -0.036675   -0.023856    0.026955
   23.000000    0.487313    0.491988    0.444052   -0.005727   -0.046384    0.038799
   23.500000    0.453398    0.432949    0.436425    0.006408   -0.022646    0.015483
   24.000000    0.413210    0.398147    0.403005    0.005297    0.001404   -0.005852
```

Every transition under 30 eV was moved up by the 0.745 eV that brings the gap to HSE06's, with its dipole kept, and ε₁ was found again. That takes the mean static permittivity from 3.58 to 3.33, with principal values from 3.16 to 3.61.

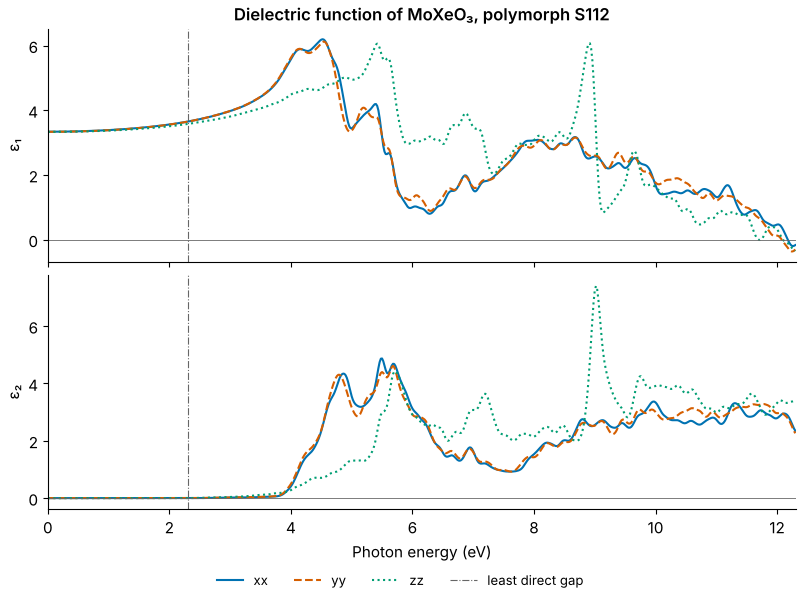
The real (top) and imaginary (bottom) diagonal parts of the dielectric tensor from independent transitions in r²SCAN+rVV10, moved up by 0.75 eV to HSE06's gap, smoothed by 0.05 eV.

The table gives the tensor that results, in the axes above, each value as a mean over 0.02 eV. The complex index is n + ik = √ε, the absorption coefficient is α = 4πk/λ, and the reflectance face on is |(√ε − 1)/(√ε + 1)|². In the table n, k and α are those of the mean of the tensor's diagonal, and R is the mean over its three principal polarisations.

| Energy (eV) | ε₁ xx | ε₁ yy | ε₁ zz | ε₁ xy | ε₁ xz | ε₁ yz | ε₂ xx | ε₂ yy | ε₂ zz | ε₂ xy | ε₂ xz | ε₂ yz | n | k | α (1/µm) | R (%) |
| --- | --- | --- | --- | --- | --- | --- | --- | --- | --- | --- | --- | --- | --- | --- | --- | --- |
| 0.0 | 3.34 | 3.33 | 3.33 | -0.11 | -0.16 | 0.15 | 0.00 | 0.00 | 0.00 | 0.00 | 0.00 | 0.00 | 1.826 | 0.000 | 0.00 | 8.5 |
| 0.5 | 3.35 | 3.34 | 3.34 | -0.11 | -0.16 | 0.15 | 0.00 | 0.00 | 0.00 | 0.00 | 0.00 | 0.00 | 1.829 | 0.000 | 0.00 | 8.6 |
| 1.0 | 3.39 | 3.38 | 3.37 | -0.11 | -0.16 | 0.15 | 0.00 | 0.00 | 0.00 | 0.00 | 0.00 | 0.00 | 1.838 | 0.000 | 0.00 | 8.7 |
| 1.4 | 3.44 | 3.43 | 3.41 | -0.11 | -0.17 | 0.16 | 0.00 | 0.00 | 0.00 | 0.00 | 0.00 | 0.00 | 1.851 | 0.000 | 0.00 | 8.9 |
| 1.5 | 3.45 | 3.45 | 3.42 | -0.11 | -0.17 | 0.16 | 0.00 | 0.00 | 0.00 | 0.00 | 0.00 | 0.00 | 1.855 | 0.000 | 0.00 | 9.0 |
| 1.6 | 3.47 | 3.47 | 3.44 | -0.11 | -0.17 | 0.16 | 0.00 | 0.00 | 0.00 | 0.00 | 0.00 | 0.00 | 1.860 | 0.000 | 0.00 | 9.0 |
| 1.7 | 3.49 | 3.49 | 3.45 | -0.11 | -0.17 | 0.16 | 0.00 | 0.00 | 0.00 | 0.00 | 0.00 | 0.00 | 1.864 | 0.000 | 0.00 | 9.1 |
| 1.8 | 3.51 | 3.51 | 3.47 | -0.11 | -0.18 | 0.17 | 0.00 | 0.00 | 0.00 | 0.00 | 0.00 | 0.00 | 1.870 | 0.000 | 0.00 | 9.2 |
| 1.9 | 3.53 | 3.53 | 3.49 | -0.11 | -0.18 | 0.17 | 0.00 | 0.00 | 0.00 | 0.00 | 0.00 | 0.00 | 1.875 | 0.000 | 0.00 | 9.3 |
| 2.0 | 3.56 | 3.56 | 3.50 | -0.11 | -0.18 | 0.17 | 0.00 | 0.00 | 0.00 | 0.00 | 0.00 | 0.00 | 1.881 | 0.000 | 0.00 | 9.3 |
| 2.1 | 3.59 | 3.58 | 3.53 | -0.12 | -0.18 | 0.17 | 0.00 | 0.00 | 0.00 | 0.00 | 0.00 | 0.00 | 1.888 | 0.000 | 0.00 | 9.4 |
| 2.2 | 3.62 | 3.61 | 3.55 | -0.12 | -0.19 | 0.18 | 0.00 | 0.00 | 0.00 | 0.00 | 0.00 | 0.00 | 1.895 | 0.000 | 0.00 | 9.6 |
| 2.3 | 3.65 | 3.65 | 3.57 | -0.12 | -0.19 | 0.18 | 0.00 | 0.00 | 0.00 | 0.00 | 0.00 | 0.00 | 1.903 | 0.000 | 0.00 | 9.7 |
| 2.4 | 3.68 | 3.68 | 3.60 | -0.12 | -0.19 | 0.18 | 0.00 | 0.00 | 0.00 | 0.00 | 0.00 | 0.00 | 1.912 | 0.000 | 0.01 | 9.8 |
| 2.5 | 3.72 | 3.72 | 3.63 | -0.12 | -0.20 | 0.19 | 0.00 | 0.00 | 0.01 | 0.00 | 0.00 | 0.00 | 1.922 | 0.001 | 0.03 | 9.9 |
| 2.6 | 3.77 | 3.77 | 3.66 | -0.12 | -0.20 | 0.19 | 0.00 | 0.01 | 0.01 | 0.00 | 0.00 | 0.00 | 1.932 | 0.002 | 0.06 | 10.1 |
| 2.7 | 3.81 | 3.81 | 3.69 | -0.12 | -0.21 | 0.20 | 0.01 | 0.01 | 0.02 | 0.00 | 0.00 | 0.00 | 1.942 | 0.003 | 0.08 | 10.2 |
| 2.8 | 3.86 | 3.86 | 3.73 | -0.12 | -0.21 | 0.20 | 0.01 | 0.01 | 0.02 | 0.01 | 0.00 | 0.00 | 1.954 | 0.004 | 0.11 | 10.4 |
| 2.9 | 3.92 | 3.92 | 3.77 | -0.12 | -0.22 | 0.21 | 0.02 | 0.02 | 0.03 | 0.01 | 0.00 | 0.00 | 1.967 | 0.006 | 0.16 | 10.6 |
| 3.0 | 3.97 | 3.98 | 3.81 | -0.12 | -0.23 | 0.21 | 0.02 | 0.02 | 0.04 | 0.01 | 0.00 | 0.00 | 1.980 | 0.007 | 0.20 | 10.8 |
| 3.1 | 4.04 | 4.04 | 3.85 | -0.12 | -0.24 | 0.22 | 0.02 | 0.03 | 0.04 | 0.01 | 0.00 | 0.00 | 1.994 | 0.008 | 0.24 | 11.0 |
| 3.2 | 4.11 | 4.11 | 3.90 | -0.12 | -0.25 | 0.22 | 0.03 | 0.03 | 0.05 | 0.01 | 0.00 | 0.00 | 2.010 | 0.009 | 0.29 | 11.2 |
| 3.3 | 4.20 | 4.20 | 3.95 | -0.11 | -0.25 | 0.23 | 0.03 | 0.03 | 0.08 | 0.01 | -0.01 | 0.01 | 2.029 | 0.011 | 0.37 | 11.5 |
| 3.4 | 4.30 | 4.31 | 4.02 | -0.11 | -0.27 | 0.25 | 0.03 | 0.04 | 0.09 | 0.01 | -0.01 | 0.01 | 2.051 | 0.013 | 0.46 | 11.8 |
| 3.5 | 4.41 | 4.42 | 4.06 | -0.10 | -0.28 | 0.25 | 0.04 | 0.04 | 0.11 | 0.01 | -0.01 | 0.01 | 2.073 | 0.015 | 0.54 | 12.2 |
| 3.6 | 4.54 | 4.55 | 4.11 | -0.08 | -0.28 | 0.25 | 0.04 | 0.05 | 0.12 | 0.01 | -0.01 | 0.01 | 2.097 | 0.016 | 0.60 | 12.5 |
| 3.7 | 4.71 | 4.73 | 4.21 | -0.05 | -0.30 | 0.27 | 0.05 | 0.06 | 0.17 | 0.02 | -0.02 | 0.01 | 2.133 | 0.022 | 0.83 | 13.1 |
| 3.8 | 4.93 | 4.97 | 4.26 | -0.01 | -0.30 | 0.28 | 0.07 | 0.08 | 0.16 | 0.03 | -0.02 | 0.01 | 2.172 | 0.024 | 0.91 | 13.6 |
| 3.9 | 5.26 | 5.32 | 4.35 | 0.10 | -0.31 | 0.29 | 0.17 | 0.21 | 0.19 | 0.09 | -0.02 | 0.01 | 2.232 | 0.043 | 1.68 | 14.5 |
| 4.0 | 5.56 | 5.62 | 4.49 | 0.15 | -0.33 | 0.31 | 0.38 | 0.47 | 0.24 | 0.26 | -0.01 | 0.01 | 2.287 | 0.080 | 3.25 | 15.3 |
| 4.1 | 5.89 | 5.91 | 4.51 | 0.15 | -0.36 | 0.30 | 0.82 | 0.93 | 0.42 | 0.55 | -0.02 | 0.01 | 2.337 | 0.154 | 6.40 | 16.2 |
| 4.2 | 5.88 | 5.88 | 4.59 | -0.18 | -0.40 | 0.36 | 1.31 | 1.46 | 0.47 | 0.81 | -0.01 | -0.01 | 2.345 | 0.230 | 9.80 | 16.7 |
| 4.3 | 5.79 | 5.71 | 4.67 | -0.57 | -0.45 | 0.41 | 1.53 | 1.67 | 0.65 | 0.76 | -0.06 | 0.03 | 2.338 | 0.275 | 11.99 | 16.8 |
| 4.4 | 6.01 | 5.86 | 4.63 | -0.87 | -0.48 | 0.44 | 1.80 | 1.91 | 0.74 | 0.63 | -0.08 | 0.06 | 2.366 | 0.313 | 13.96 | 17.3 |
| 4.5 | 6.23 | 6.04 | 4.63 | -0.98 | -0.49 | 0.46 | 2.25 | 2.30 | 0.68 | 0.40 | -0.12 | 0.05 | 2.401 | 0.363 | 16.57 | 17.9 |
| 4.6 | 6.08 | 6.07 | 4.82 | -1.19 | -0.52 | 0.50 | 3.20 | 3.34 | 0.74 | 0.07 | -0.17 | 0.09 | 2.429 | 0.499 | 23.27 | 19.1 |
| 4.7 | 5.45 | 5.45 | 4.80 | -1.18 | -0.52 | 0.58 | 3.44 | 4.04 | 0.86 | -0.20 | -0.17 | 0.22 | 2.362 | 0.589 | 28.04 | 19.1 |
| 4.8 | 5.18 | 4.30 | 4.95 | -0.86 | -0.52 | 0.48 | 4.41 | 4.70 | 0.93 | -0.62 | -0.17 | 0.25 | 2.310 | 0.724 | 35.22 | 20.0 |
| 4.9 | 4.15 | 3.53 | 5.03 | -0.65 | -0.64 | 0.58 | 4.43 | 3.79 | 1.17 | -0.36 | -0.21 | 0.27 | 2.180 | 0.718 | 35.67 | 18.7 |
| 5.0 | 3.32 | 3.45 | 4.86 | -0.87 | -0.50 | 0.49 | 3.31 | 3.07 | 1.33 | -0.40 | -0.44 | 0.30 | 2.066 | 0.622 | 31.54 | 16.2 |
| 5.1 | 3.61 | 3.71 | 4.99 | -0.46 | -0.46 | 0.44 | 3.16 | 2.71 | 1.33 | -0.42 | -0.34 | 0.33 | 2.104 | 0.570 | 29.48 | 15.8 |
| 5.2 | 3.84 | 4.12 | 5.12 | -1.00 | -0.53 | 0.53 | 3.15 | 3.31 | 1.25 | 0.17 | -0.21 | 0.12 | 2.170 | 0.592 | 31.19 | 17.3 |
| 5.3 | 3.95 | 3.75 | 5.59 | -1.42 | -0.74 | 0.86 | 3.36 | 3.63 | 1.51 | -0.43 | -0.13 | 0.21 | 2.201 | 0.643 | 34.53 | 18.1 |
| 5.4 | 4.28 | 3.79 | 6.10 | -1.50 | -1.19 | 1.05 | 3.80 | 3.65 | 1.80 | -0.86 | -0.30 | 0.49 | 2.277 | 0.677 | 37.06 | 18.9 |
| 5.5 | 2.83 | 3.02 | 5.27 | -0.72 | -0.88 | 0.71 | 5.52 | 4.82 | 3.39 | -1.70 | -0.88 | 0.84 | 2.191 | 1.045 | 58.26 | 22.1 |
| 5.6 | 2.91 | 3.06 | 5.88 | -1.10 | -1.73 | 1.62 | 3.91 | 3.90 | 3.18 | -1.36 | -1.29 | 0.99 | 2.161 | 0.848 | 48.11 | 18.8 |
| 5.7 | 1.79 | 1.62 | 4.40 | -0.03 | -0.22 | 0.18 | 4.93 | 4.85 | 4.75 | -2.37 | -2.57 | 2.36 | 2.013 | 1.203 | 69.52 | 21.5 |
| 5.8 | 1.40 | 1.36 | 3.47 | 0.48 | 0.33 | -0.30 | 4.18 | 3.89 | 4.37 | -2.50 | -2.30 | 2.24 | 1.832 | 1.132 | 66.55 | 19.2 |
| 5.9 | 1.15 | 1.46 | 2.98 | 1.30 | 0.97 | -0.89 | 3.85 | 3.57 | 3.23 | -1.99 | -1.46 | 1.37 | 1.714 | 1.036 | 61.97 | 20.1 |
| 6.0 | 1.07 | 1.24 | 2.96 | 1.56 | 0.81 | -0.78 | 3.10 | 2.83 | 2.70 | -0.93 | -0.91 | 0.87 | 1.601 | 0.898 | 54.63 | 19.0 |
| 6.1 | 0.99 | 1.39 | 2.82 | 1.44 | 0.69 | -0.71 | 2.97 | 3.08 | 2.76 | -0.19 | -1.13 | 0.90 | 1.604 | 0.916 | 56.61 | 18.6 |
| 6.2 | 1.12 | 1.34 | 3.09 | 1.56 | 1.11 | -0.87 | 2.96 | 3.12 | 2.86 | 0.25 | -0.63 | 0.74 | 1.637 | 0.911 | 57.22 | 20.6 |
| 6.3 | 0.84 | 0.89 | 3.44 | 0.71 | 0.89 | -0.76 | 2.21 | 2.25 | 2.65 | -0.12 | -0.64 | 0.85 | 1.525 | 0.776 | 49.54 | 16.1 |
| 6.4 | 1.12 | 1.09 | 3.05 | 0.71 | 0.92 | -1.10 | 1.67 | 1.69 | 2.19 | -0.01 | -0.28 | 0.19 | 1.467 | 0.631 | 40.91 | 14.6 |
| 6.5 | 0.96 | 1.19 | 2.58 | 0.85 | 0.91 | -0.79 | 1.51 | 1.55 | 2.73 | 0.06 | -0.33 | 0.13 | 1.426 | 0.677 | 44.59 | 14.2 |
| 6.6 | 1.54 | 1.67 | 3.48 | 0.72 | 0.77 | -0.72 | 1.45 | 1.63 | 1.97 | 0.28 | -0.07 | -0.02 | 1.584 | 0.532 | 35.56 | 11.2 |
| 6.7 | 1.33 | 1.38 | 3.65 | 0.19 | 0.66 | -0.28 | 1.41 | 1.51 | 2.42 | 0.24 | -0.05 | 0.05 | 1.564 | 0.569 | 38.63 | 10.1 |
| 6.8 | 1.81 | 1.79 | 3.54 | 0.60 | 0.56 | -0.43 | 1.22 | 1.28 | 2.10 | 0.21 | 0.15 | 0.10 | 1.615 | 0.475 | 32.73 | 9.0 |
| 6.9 | 2.07 | 1.98 | 4.14 | 0.54 | 0.23 | -0.46 | 1.74 | 1.78 | 3.01 | 0.35 | 0.18 | -0.01 | 1.764 | 0.618 | 43.19 | 12.0 |
| 7.0 | 1.26 | 1.55 | 3.40 | 0.25 | 0.43 | -0.46 | 1.77 | 1.66 | 3.19 | 0.55 | -0.44 | 0.00 | 1.597 | 0.692 | 49.08 | 11.7 |
| 7.1 | 1.67 | 1.72 | 3.56 | 0.06 | 0.58 | -0.39 | 1.11 | 1.16 | 3.01 | 0.39 | -0.04 | 0.09 | 1.616 | 0.544 | 39.12 | 9.2 |
| 7.2 | 1.81 | 1.87 | 2.80 | -0.10 | 0.57 | -0.34 | 1.25 | 1.31 | 3.54 | 0.44 | 0.05 | 0.04 | 1.601 | 0.636 | 46.40 | 10.4 |
| 7.3 | 1.89 | 1.85 | 2.15 | -0.23 | 0.37 | -0.39 | 1.07 | 1.20 | 2.81 | 0.28 | 0.15 | -0.06 | 1.509 | 0.562 | 41.56 | 8.7 |
| 7.4 | 2.07 | 2.07 | 2.14 | -0.31 | 0.34 | -0.40 | 0.98 | 0.96 | 2.25 | 0.16 | 0.12 | -0.05 | 1.519 | 0.460 | 34.49 | 7.5 |
| 7.5 | 2.22 | 2.27 | 2.50 | -0.36 | 0.29 | -0.30 | 0.94 | 1.04 | 2.23 | 0.00 | 0.15 | -0.24 | 1.588 | 0.442 | 33.62 | 7.9 |
| 7.6 | 2.41 | 2.40 | 2.48 | -0.28 | 0.13 | -0.04 | 0.94 | 0.92 | 2.09 | -0.14 | 0.04 | -0.05 | 1.611 | 0.409 | 31.50 | 7.9 |
| 7.7 | 2.64 | 2.77 | 2.96 | -0.29 | 0.36 | -0.27 | 0.92 | 0.96 | 1.97 | -0.16 | -0.06 | 0.06 | 1.712 | 0.376 | 29.33 | 8.7 |
| 7.8 | 2.89 | 2.92 | 2.82 | -0.28 | 0.44 | -0.44 | 0.97 | 1.28 | 2.61 | -0.22 | 0.02 | 0.13 | 1.757 | 0.462 | 36.54 | 10.4 |
| 7.9 | 3.04 | 2.86 | 2.93 | -0.21 | 0.31 | -0.38 | 1.38 | 1.49 | 2.37 | -0.49 | 0.36 | -0.29 | 1.785 | 0.490 | 39.22 | 10.7 |
| 8.0 | 3.08 | 2.89 | 3.11 | -0.04 | 0.14 | -0.14 | 1.53 | 1.37 | 2.04 | -0.38 | 0.05 | -0.09 | 1.799 | 0.457 | 37.09 | 10.6 |
| 8.1 | 3.15 | 3.17 | 3.21 | -0.11 | 0.16 | -0.19 | 1.75 | 1.62 | 2.43 | -0.39 | 0.05 | -0.13 | 1.857 | 0.520 | 42.71 | 12.0 |
| 8.2 | 2.96 | 3.01 | 3.17 | 0.21 | 0.26 | -0.21 | 2.03 | 2.05 | 2.52 | -0.38 | 0.17 | -0.17 | 1.845 | 0.596 | 49.57 | 12.7 |
| 8.3 | 2.88 | 2.85 | 2.92 | 0.31 | 0.18 | -0.17 | 2.12 | 2.01 | 2.22 | -0.76 | 0.11 | -0.11 | 1.797 | 0.589 | 49.57 | 12.4 |
| 8.4 | 3.01 | 3.00 | 3.38 | 0.49 | 0.16 | -0.19 | 1.74 | 1.69 | 2.39 | -0.16 | 0.30 | -0.24 | 1.846 | 0.526 | 44.76 | 11.9 |
| 8.5 | 2.91 | 2.90 | 3.09 | 0.35 | 0.06 | 0.04 | 2.08 | 1.98 | 2.60 | 0.03 | 0.24 | -0.32 | 1.826 | 0.608 | 52.35 | 12.6 |
| 8.6 | 3.07 | 3.01 | 3.24 | 0.43 | -0.03 | 0.08 | 1.92 | 1.92 | 1.98 | -0.10 | 0.07 | -0.12 | 1.840 | 0.528 | 46.00 | 11.9 |
| 8.7 | 3.14 | 3.15 | 3.78 | 0.59 | -0.12 | 0.17 | 2.38 | 2.36 | 2.05 | 0.37 | 0.20 | -0.22 | 1.924 | 0.588 | 51.86 | 13.6 |
| 8.8 | 2.67 | 2.76 | 5.00 | 0.13 | -0.03 | 0.08 | 2.83 | 2.69 | 2.26 | 0.24 | 0.07 | 0.04 | 1.976 | 0.656 | 58.48 | 15.5 |
| 8.9 | 2.48 | 2.61 | 6.36 | -0.49 | 0.05 | -0.04 | 2.44 | 2.51 | 3.94 | 0.27 | 0.09 | -0.06 | 2.080 | 0.713 | 64.31 | 16.8 |
| 9.0 | 2.61 | 2.61 | 5.03 | -0.24 | -0.17 | 0.05 | 2.54 | 2.45 | 9.08 | -0.49 | 0.35 | -0.39 | 2.147 | 1.093 | 99.67 | 20.3 |
| 9.1 | 2.43 | 2.43 | 0.54 | 0.36 | -0.34 | 0.34 | 2.66 | 2.69 | 5.35 | -0.35 | -0.18 | 0.01 | 1.703 | 1.047 | 96.61 | 19.6 |
| 9.2 | 2.10 | 2.04 | 1.00 | 0.07 | -0.06 | 0.22 | 2.60 | 2.48 | 4.30 | -0.13 | -0.24 | 0.29 | 1.625 | 0.962 | 89.71 | 16.9 |
| 9.3 | 2.27 | 2.42 | 1.21 | 0.38 | 0.04 | 0.14 | 2.52 | 2.18 | 3.61 | 0.01 | -0.20 | 0.24 | 1.637 | 0.845 | 79.64 | 15.1 |
| 9.4 | 2.53 | 2.83 | 1.51 | 0.29 | -0.04 | 0.01 | 2.53 | 2.55 | 3.13 | 0.34 | -0.21 | 0.30 | 1.712 | 0.799 | 76.11 | 14.7 |
| 9.5 | 2.08 | 2.20 | 1.46 | -0.15 | 0.06 | -0.03 | 2.41 | 2.55 | 2.73 | 0.10 | -0.26 | 0.27 | 1.599 | 0.801 | 77.11 | 13.7 |
| 9.6 | 2.42 | 2.55 | 2.72 | -0.36 | 0.02 | -0.04 | 2.33 | 2.45 | 2.93 | 0.17 | -0.30 | 0.35 | 1.759 | 0.731 | 71.09 | 13.8 |
| 9.7 | 2.48 | 2.51 | 2.70 | -0.17 | 0.09 | -0.09 | 2.96 | 3.18 | 4.16 | -0.46 | -0.52 | 0.44 | 1.850 | 0.928 | 91.22 | 17.5 |
| 9.8 | 2.36 | 2.00 | 1.46 | 0.09 | 0.59 | -0.62 | 2.90 | 2.90 | 4.09 | 0.01 | -0.30 | 0.25 | 1.698 | 0.971 | 96.43 | 18.0 |
| 9.9 | 2.28 | 2.19 | 1.81 | -0.23 | 0.49 | -0.24 | 3.19 | 3.10 | 3.81 | -0.15 | -0.04 | 0.06 | 1.740 | 0.967 | 97.02 | 17.8 |
| 10.0 | 1.70 | 1.75 | 1.69 | -0.20 | 0.47 | -0.34 | 3.43 | 2.96 | 3.92 | -0.46 | 0.12 | 0.08 | 1.667 | 1.031 | 104.50 | 18.5 |
| 10.1 | 1.36 | 1.74 | 1.40 | 0.00 | 0.45 | -0.36 | 2.88 | 2.69 | 3.82 | -0.39 | 0.16 | 0.07 | 1.577 | 0.993 | 101.61 | 17.4 |
| 10.2 | 1.38 | 1.90 | 1.31 | 0.16 | 0.47 | -0.52 | 2.80 | 2.78 | 3.91 | -0.47 | 0.29 | -0.17 | 1.588 | 0.996 | 103.00 | 17.7 |
| 10.3 | 1.50 | 1.81 | 1.32 | 0.40 | 0.22 | -0.19 | 2.69 | 2.72 | 3.70 | -0.21 | 0.36 | -0.33 | 1.573 | 0.964 | 100.68 | 16.8 |
| 10.4 | 1.42 | 1.90 | 0.89 | 0.24 | 0.11 | -0.12 | 2.70 | 2.98 | 3.96 | -0.20 | 0.37 | -0.31 | 1.566 | 1.025 | 108.03 | 18.0 |
| 10.5 | 1.56 | 1.76 | 1.00 | 0.20 | 0.02 | 0.02 | 2.54 | 3.00 | 3.52 | -0.05 | 0.23 | -0.12 | 1.547 | 0.975 | 103.78 | 16.9 |
| 10.6 | 1.38 | 1.59 | 0.86 | 0.25 | -0.14 | 0.08 | 2.67 | 3.25 | 3.97 | -0.19 | 0.24 | -0.29 | 1.551 | 1.062 | 114.12 | 18.7 |
| 10.7 | 1.42 | 1.46 | 0.52 | 0.10 | -0.05 | 0.04 | 2.58 | 3.06 | 3.31 | -0.17 | 0.12 | -0.07 | 1.471 | 1.014 | 109.96 | 17.8 |
| 10.8 | 1.62 | 1.11 | 0.40 | 0.24 | -0.02 | 0.01 | 2.67 | 2.73 | 3.06 | -0.14 | 0.20 | -0.17 | 1.422 | 0.991 | 108.42 | 17.4 |
| 10.9 | 1.56 | 1.56 | 0.77 | 0.30 | -0.03 | 0.11 | 2.75 | 3.05 | 3.17 | -0.19 | 0.15 | 0.10 | 1.510 | 0.990 | 109.41 | 17.3 |
| 11.0 | 1.20 | 1.10 | 0.70 | 0.34 | -0.21 | 0.04 | 2.82 | 2.87 | 2.81 | 0.01 | 0.09 | -0.02 | 1.415 | 1.001 | 111.59 | 17.5 |
| 11.1 | 1.60 | 1.43 | 0.90 | 0.21 | -0.17 | 0.25 | 2.58 | 2.82 | 3.38 | 0.03 | 0.01 | 0.01 | 1.503 | 0.973 | 109.51 | 16.8 |
| 11.2 | 1.88 | 1.29 | 0.79 | 0.18 | -0.13 | -0.05 | 2.94 | 2.95 | 3.07 | 0.12 | -0.04 | 0.31 | 1.514 | 0.986 | 111.93 | 17.2 |
| 11.3 | 1.23 | 1.31 | 0.86 | 0.05 | -0.01 | -0.09 | 3.40 | 3.20 | 3.35 | -0.06 | -0.07 | 0.17 | 1.523 | 1.088 | 124.65 | 19.3 |
| 11.4 | 0.85 | 1.14 | 0.70 | 0.29 | -0.02 | -0.19 | 3.07 | 3.15 | 3.24 | -0.08 | -0.04 | 0.15 | 1.445 | 1.091 | 126.09 | 19.5 |
| 11.5 | 0.80 | 0.96 | 0.84 | 0.21 | 0.01 | -0.21 | 2.70 | 3.04 | 3.38 | 0.00 | -0.05 | 0.13 | 1.419 | 1.071 | 124.80 | 18.9 |
| 11.6 | 0.85 | 0.88 | 0.38 | 0.21 | -0.22 | -0.21 | 2.75 | 3.23 | 3.66 | 0.04 | 0.00 | -0.03 | 1.413 | 1.137 | 133.66 | 20.6 |
| 11.7 | 0.91 | 0.68 | -0.02 | 0.27 | -0.04 | -0.03 | 3.07 | 3.15 | 3.22 | -0.18 | -0.14 | 0.00 | 1.362 | 1.154 | 136.90 | 21.5 |
| 11.8 | 0.46 | 0.33 | 0.13 | 0.37 | -0.08 | -0.14 | 2.90 | 3.29 | 2.72 | 0.02 | -0.14 | 0.06 | 1.283 | 1.158 | 138.50 | 21.9 |
| 11.9 | 0.35 | 0.02 | 0.32 | 0.50 | 0.10 | -0.13 | 2.92 | 3.25 | 3.17 | -0.05 | -0.18 | -0.02 | 1.295 | 1.203 | 145.07 | 23.1 |
| 12.0 | 0.45 | 0.14 | 0.37 | 0.53 | 0.10 | -0.06 | 2.69 | 2.84 | 3.26 | 0.23 | -0.18 | -0.07 | 1.278 | 1.147 | 139.47 | 22.0 |
| 12.1 | 0.29 | -0.16 | -0.15 | 0.28 | 0.08 | -0.22 | 2.91 | 2.88 | 3.33 | 0.63 | -0.11 | 0.02 | 1.232 | 1.234 | 151.37 | 24.6 |
| 12.2 | -0.14 | -0.34 | -0.09 | -0.08 | 0.05 | -0.10 | 2.96 | 2.83 | 3.57 | 0.52 | -0.05 | -0.02 | 1.211 | 1.288 | 159.22 | 26.0 |
| 12.3 | -0.10 | -0.21 | -0.40 | -0.23 | 0.12 | -0.01 | 2.25 | 2.17 | 3.47 | 0.32 | -0.12 | -0.05 | 1.096 | 1.199 | 149.44 | 24.4 |
| 12.5 | -0.07 | -0.02 | -0.69 | -0.06 | 0.08 | -0.27 | 2.10 | 2.05 | 2.63 | 0.23 | 0.00 | -0.05 | 1.004 | 1.125 | 142.54 | 23.8 |
| 13.0 | 0.04 | -0.42 | -0.67 | -0.06 | -0.02 | 0.05 | 1.77 | 1.79 | 1.76 | 0.00 | 0.10 | -0.16 | 0.854 | 1.039 | 136.85 | 24.6 |
| 13.5 | 0.20 | 0.01 | -0.40 | -0.01 | 0.07 | 0.00 | 1.35 | 1.28 | 1.48 | 0.04 | 0.05 | -0.05 | 0.808 | 0.848 | 116.07 | 19.1 |
| 14.0 | 0.49 | 0.21 | -0.08 | -0.07 | 0.02 | -0.02 | 1.50 | 1.24 | 1.30 | -0.05 | 0.02 | -0.07 | 0.886 | 0.761 | 107.92 | 14.9 |
| 14.5 | 0.40 | 0.28 | 0.01 | 0.03 | 0.02 | 0.02 | 1.59 | 1.21 | 1.34 | -0.06 | 0.02 | -0.05 | 0.903 | 0.764 | 112.33 | 14.4 |
| 15.0 | 0.15 | 0.34 | 0.06 | 0.09 | 0.01 | 0.03 | 1.50 | 1.12 | 1.17 | -0.01 | -0.05 | 0.01 | 0.855 | 0.740 | 112.43 | 14.4 |
| 15.5 | -0.05 | 0.32 | 0.05 | 0.07 | 0.07 | -0.02 | 1.12 | 1.08 | 1.11 | -0.03 | -0.02 | 0.01 | 0.779 | 0.709 | 111.39 | 15.3 |
| 16.0 | 0.17 | 0.37 | 0.12 | 0.06 | -0.01 | 0.01 | 0.91 | 0.98 | 1.01 | 0.05 | -0.03 | 0.04 | 0.779 | 0.622 | 100.86 | 12.5 |
| 16.5 | 0.29 | 0.35 | 0.21 | 0.00 | 0.03 | 0.00 | 0.78 | 0.88 | 0.84 | 0.01 | -0.01 | 0.02 | 0.764 | 0.546 | 91.30 | 10.4 |
| 17.0 | 0.39 | 0.48 | 0.20 | 0.01 | 0.05 | -0.02 | 0.74 | 0.89 | 0.87 | -0.06 | -0.04 | 0.06 | 0.795 | 0.524 | 90.37 | 9.2 |
| 17.5 | 0.47 | 0.43 | 0.30 | 0.10 | 0.06 | -0.04 | 0.79 | 0.86 | 0.80 | 0.00 | -0.03 | 0.02 | 0.809 | 0.504 | 89.40 | 8.5 |
| 18.0 | 0.47 | 0.43 | 0.30 | 0.03 | 0.03 | -0.05 | 0.84 | 0.87 | 0.84 | 0.07 | 0.03 | 0.00 | 0.819 | 0.519 | 94.65 | 8.6 |
| 18.5 | 0.48 | 0.45 | 0.30 | -0.03 | 0.02 | -0.04 | 0.77 | 0.74 | 0.71 | 0.04 | 0.01 | 0.00 | 0.792 | 0.467 | 87.54 | 7.8 |
| 19.0 | 0.48 | 0.51 | 0.34 | -0.02 | 0.05 | -0.02 | 0.67 | 0.69 | 0.65 | 0.00 | 0.01 | 0.01 | 0.788 | 0.425 | 81.85 | 6.8 |
| 19.5 | 0.55 | 0.56 | 0.42 | -0.01 | 0.03 | -0.04 | 0.69 | 0.69 | 0.64 | 0.03 | 0.02 | -0.03 | 0.822 | 0.409 | 80.82 | 5.8 |
| 20.0 | 0.61 | 0.56 | 0.48 | 0.00 | 0.01 | -0.02 | 0.66 | 0.68 | 0.70 | -0.03 | 0.01 | -0.01 | 0.842 | 0.403 | 81.70 | 5.3 |
| 20.5 | 0.61 | 0.61 | 0.37 | 0.04 | 0.01 | 0.00 | 0.69 | 0.70 | 0.68 | -0.04 | 0.00 | 0.00 | 0.837 | 0.413 | 85.82 | 5.8 |
| 21.0 | 0.65 | 0.69 | 0.33 | 0.12 | 0.05 | -0.06 | 0.69 | 0.70 | 0.61 | 0.02 | -0.01 | 0.03 | 0.846 | 0.395 | 84.05 | 5.7 |
| 21.5 | 0.72 | 0.71 | 0.42 | 0.03 | 0.07 | -0.06 | 0.84 | 0.89 | 0.51 | 0.19 | 0.03 | -0.02 | 0.891 | 0.419 | 91.28 | 5.5 |
| 22.0 | 0.38 | 0.33 | 0.53 | -0.06 | 0.01 | -0.02 | 0.81 | 0.83 | 0.51 | -0.03 | 0.05 | -0.03 | 0.788 | 0.456 | 101.74 | 7.5 |
| 22.5 | 0.26 | 0.25 | 0.45 | -0.03 | 0.04 | -0.02 | 0.82 | 0.82 | 0.75 | -0.06 | 0.07 | -0.09 | 0.767 | 0.519 | 118.42 | 9.7 |
| 23.0 | 0.31 | 0.28 | 0.31 | -0.01 | 0.02 | -0.01 | 0.67 | 0.67 | 0.58 | -0.03 | 0.00 | -0.02 | 0.710 | 0.450 | 104.82 | 9.2 |
| 23.5 | 0.31 | 0.31 | 0.33 | 0.01 | 0.00 | -0.01 | 0.52 | 0.50 | 0.47 | 0.01 | 0.04 | -0.03 | 0.674 | 0.368 | 87.55 | 8.2 |
| 24.0 | 0.38 | 0.35 | 0.39 | 0.00 | -0.02 | 0.01 | 0.44 | 0.45 | 0.43 | 0.02 | 0.03 | -0.02 | 0.689 | 0.320 | 77.78 | 6.7 |
| 24.5 | 0.40 | 0.40 | 0.43 | 0.00 | -0.03 | 0.04 | 0.43 | 0.42 | 0.44 | 0.00 | 0.01 | 0.00 | 0.709 | 0.304 | 75.50 | 5.9 |
| 25.0 | 0.46 | 0.46 | 0.42 | -0.02 | -0.01 | 0.01 | 0.42 | 0.42 | 0.39 | 0.00 | 0.00 | 0.00 | 0.726 | 0.283 | 71.77 | 5.1 |

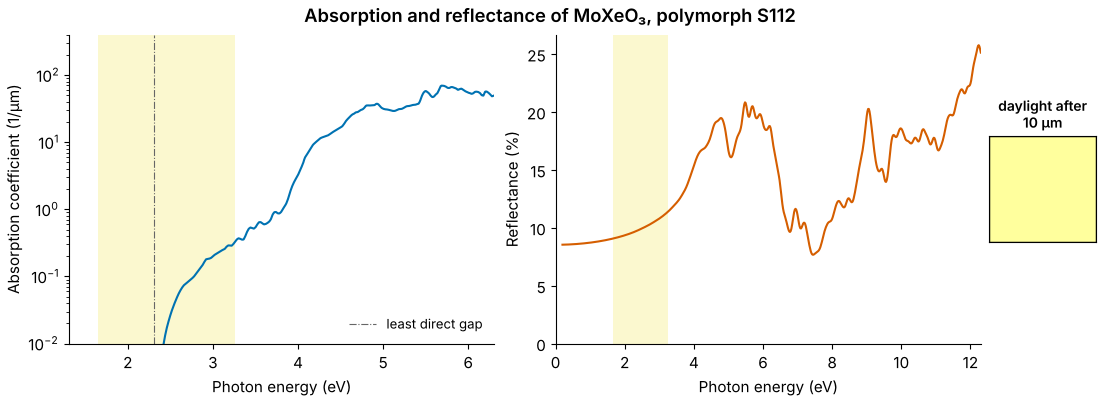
The absorption coefficient of the mean permittivity (left), and the reflectance face on as a mean over polarisations, smoothed by 0.05 eV (middle), moved up by 0.75 eV to HSE06's gap. Yellow marks the visible range. The square is the colour of daylight after 10 µm of the crystal, with no loss to reflection.

Daylight that has passed 10 µm of the crystal has the CIELAB coordinates L* 98, a* -13, b* 47, which is yellow. With no shift it has L* 59, a* 23, b* 68, which is orange. Daylight and the eye are the CIE's standards, D65 and the observer of 1931.

These are the most prominent peaks of the mean ε₂ between bands below 12 eV, after smoothing by 0.1 eV. The shares are those of the transitions within 0.25 eV of each, by the shells on which they start and end.

| Energy (eV) | ε₂ | Largest shares |
| --- | --- | --- |
| 4.84 | 3.04 | O p → Mo d 57% and O p → O p 21% |
| 5.68 | 4.24 | O p → Mo d 59% and O p → O p 25% |
| 9.04 | 3.75 | O p → Mo d 41% and O p → O p 19% |
| 9.92 | 3.38 | O p → Mo d 24%, Xe p → O p 13% and O p → O p 12% |

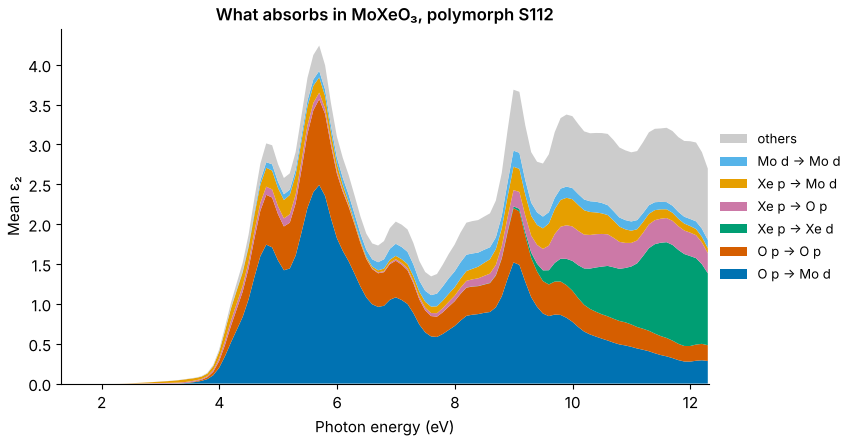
The mean ε₂, moved up by 0.75 eV to HSE06's gap, smoothed by 0.1 eV and split by the shells on which its transitions start and end. The shares are those at the coarser mesh's points, by the states' weights in the atoms' spheres.

#### Energy loss and films

A fast electron loses energy in proportion to −Im(1/ε), which peaks at a plasmon, where ε₁ passes through zero. A peak at which ε₁ stays far from zero comes from transitions between bands, and the main plasmon can lie above the range shown. Local fields, which are left out, move such peaks, and transitions above 30 eV count here only by their static part. The curve is highest near the end of its range, and isn't reliable there, since local fields can damp such a rise strongly and the calculated bands are running out.

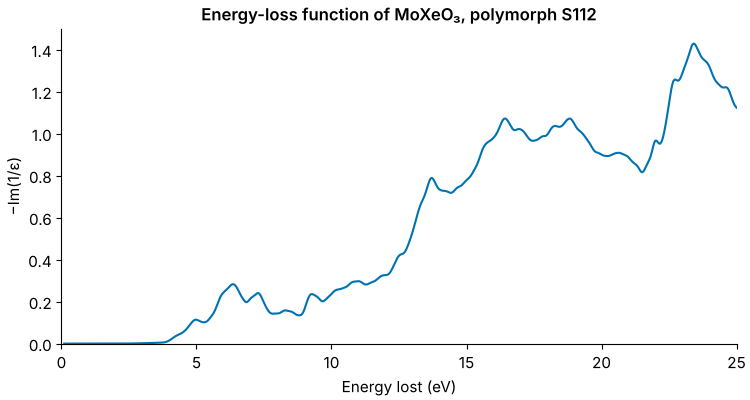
The loss function of the mean permittivity, as fast electrons would see it at small angles, moved up by 0.75 eV to HSE06's gap, smoothed by 0.1 eV.

| Peak (eV) | −Im(1/ε) | ε₁ there | ε₂ there |
| --- | --- | --- | --- |
| 6.36 | 0.28 | 1.54 | 2.21 |
| 16.42 | 1.07 | 0.24 | 0.85 |
| 23.42 | 1.43 | 0.30 | 0.51 |

A free-standing film of thickness d passes the share |(1 − r²) e^(iδ) / (1 − r² e^(2iδ))|² of the light, with r = (√ε − 1)/(√ε + 1) and δ = 2π √ε d/λ. The table gives it in %, for the mean permittivity.

| Wavelength (nm) | 50 nm | 200 nm | 1000 nm |
| --- | --- | --- | --- |
| 193 | 11.8 | 0.0 | 0.0 |
| 248 | 17.0 | 0.1 | 0.0 |
| 355 | 61.8 | 61.7 | 42.2 |
| 405 | 63.9 | 94.0 | 67.9 |
| 486 | 69.1 | 68.0 | 93.1 |
| 589 | 75.2 | 78.3 | 70.1 |
| 656 | 78.4 | 92.2 | 78.5 |
| 1064 | 89.8 | 77.8 | 70.6 |
| 1550 | 94.8 | 70.8 | 74.3 |
| 2500 | 97.9 | 79.4 | 71.2 |

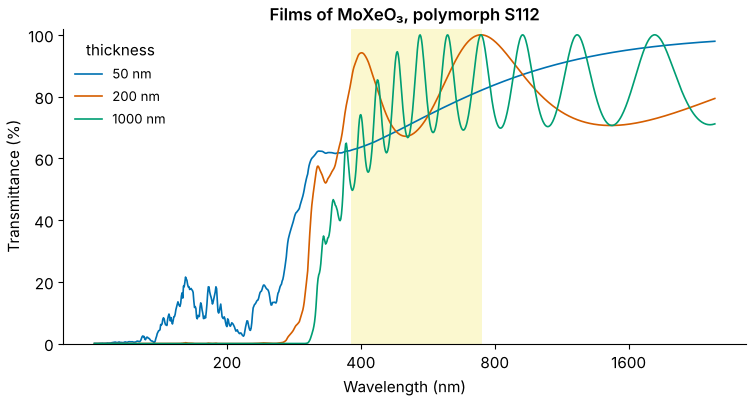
The transmittance of free-standing films of fine grains, with their interference fringes, moved up by 0.75 eV to HSE06's gap. Yellow marks the visible range.

#### Refractive index

Under the gap the principal indices are the roots of the tensor's eigenvalues, and the birefringence is the greatest less the least. The lattice's part, which lowers the index in the infrared, is left out.

| Wavelength (nm) | Least | Middle | Greatest | Mean | Birefringence |
| --- | --- | --- | --- | --- | --- |
| 589 | 1.829 | 1.863 | 1.970 | 1.887 | 0.141 |
| 656 | 1.818 | 1.848 | 1.955 | 1.874 | 0.137 |
| 1064 | 1.793 | 1.815 | 1.919 | 1.842 | 0.126 |
| 1550 | 1.785 | 1.805 | 1.909 | 1.833 | 0.123 |
| 2500 | 1.781 | 1.800 | 1.903 | 1.828 | 0.122 |
| 5000 | 1.779 | 1.797 | 1.900 | 1.826 | 0.121 |

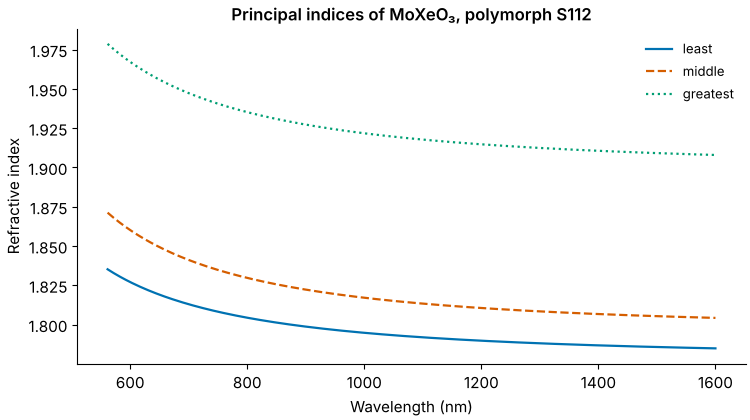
The three principal refractive indices where the crystal doesn't absorb by direct transitions, moved up by 0.75 eV to HSE06's gap. The lattice's part is left out.

Up to 1.73 eV the mean permittivity fits Sellmeier's form n² = 2.0066 + 1.3265 λ²/(λ² − 0.05166), with λ in µm, and misses by 1.3e-05 as a root mean square. From it come the group index, n − λ dn/dλ, and the dispersion of the group velocity, λ³/(2πc²) d²n/dλ². The lattice's part, which turns the dispersion negative in the infrared, is left out.

| Wavelength (nm) | Index | Group index | Dispersion (fs²/mm) |
| --- | --- | --- | --- |
| 1064 | 1.843 | 1.879 | 215 |
| 1550 | 1.834 | 1.850 | 137 |
| 2500 | 1.829 | 1.835 | 82 |

#### Excitons

The gap is indirect, so this is the exciton between the two band edges, and not the one that light makes directly. The band structure's run gave the edges' curvatures along x, y and z, as inverse masses in units of the free electron's: 0.063, 0.367, 0.063 for holes and 1.596, 1.554, 0.000 for electrons. Their means are 0.164 and 1.050, so the reduced mass is μ = 1/(0.164 + 1.050) = 0.823. With the electronic permittivity ε = 3.33, the hydrogen model binds an exciton by 13.606 eV × μ/ε² = 1009 meV, at a radius of 0.529 Å × ε/μ = 2.1 Å. That radius is under 8 Å, the least at which the model is trusted here, so the number only says that the exciton is tightly bound.

#### As a solar absorber

A film of thickness d with a mirror behind it absorbs the share 1 − exp(−2αd) of each energy in the standard spectrum AM1.5G (ASTM G173, 1000 W/m²), which gives its short-circuit current J. Its dark current is taken as the emission of a perfect absorber with its gap of 2.3085 eV, without spin–orbit coupling, at 300 K: J₀ = 2πq (kT)³ (x² + 2x + 2) exp(−x)/(h³c²) = 3.69e-33 mA/cm², with q the electron's charge and x the gap over kT. So a weak edge lowers the current, and isn't allowed to raise the open-circuit voltage, V = kT ln(J/J₀ + 1)/q. The efficiency is the greatest power on the diode's curve, J × V × the fill factor, over the sunlight's. All the sunlight above the gap would give 8.8 mA/cm² and 16.3%, which is Shockley and Queisser's limit. Defects, reflection and transport are left out.

| Thickness (nm) | J (mA/cm²) | Share of the light above the gap (%) | V (V) | Fill factor | Efficiency (%) |
| --- | --- | --- | --- | --- | --- |
| 50 | 0.12 | 1 | 1.876 | 0.928 | 0.2 |
| 100 | 0.24 | 3 | 1.893 | 0.929 | 0.4 |
| 200 | 0.45 | 5 | 1.910 | 0.929 | 0.8 |
| 500 | 1.01 | 11 | 1.931 | 0.930 | 1.8 |
| 1000 | 1.74 | 20 | 1.945 | 0.930 | 3.1 |
| 2000 | 2.76 | 31 | 1.957 | 0.930 | 5.0 |
| 5000 | 4.41 | 50 | 1.969 | 0.931 | 8.1 |

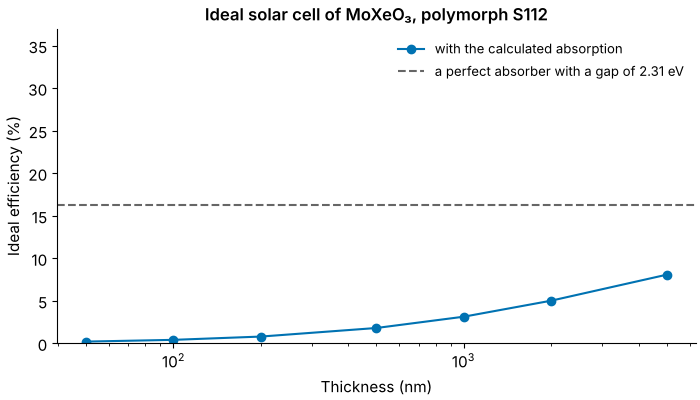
An ideal solar cell's efficiency against the film's thickness, with two passes of the light and a perfect absorber's dark current.

#### Error bars

Each value was found again from the coarser mesh's spectrum, and with the gap raised by its own error bar. Its error bar is the root of the sum of the two changes' squares. That covers the sampling of the Brillouin zone alone. The last column has each value with r²SCAN+rVV10's own gap, and so shows how much it hangs on the functional. Neither covers excitons, local fields or the lattice's motion.

|  | Finer mesh | Coarser mesh | Gap raised by its error bar | ± | With no shift |
| --- | --- | --- | --- | --- | --- |
| Mean electronic permittivity after the shift | 3.333 | 3.338 | 3.318 | 0.016 | 3.582 |
| Least principal permittivity | 3.164 | 3.170 | 3.151 | 0.014 | 3.376 |
| Greatest principal permittivity | 3.608 | 3.612 | 3.591 | 0.018 | 3.897 |
| Mean index at 589 nm | 1.8875 | 1.8887 | 1.8816 | 0.0060 | – |
| Birefringence at 589 nm without local fields | 0.1410 | 0.1404 | 0.1394 | 0.0017 | – |
| Energy at which absorption first reaches 1 per µm (eV) | 3.820 | 3.847 | 3.869 | 0.056 | 3.122 |
| Absorption 0.5 eV above the least direct gap (1/µm) | 0.11 | 0.13 | 0.11 | 0.02 | 0.08 |
| Absorption 1 eV above the least direct gap (1/µm) | 0.37 | 0.31 | 0.38 | 0.06 | 0.28 |
| Ideal solar efficiency of a 500 nm film (%) | 1.81 | 1.85 | 1.65 | 0.17 | 4.81 |
| Ideal solar efficiency of a 2 µm film (%) | 5.02 | 5.07 | 4.63 | 0.40 | 11.16 |
| Solar limit of a perfect absorber with the same gap (%) | 16.32 | 16.32 | 15.28 | 1.04 | 31.21 |
| Reflectance at 589 nm (%) | 9.45 | 9.47 | 9.36 | 0.09 | 10.99 |

The error bar of HSE06's gaps is the 0.0511 eV between its two meshes, and covers the mesh alone.

#### Limits

The shift rests on HSE06. Another hybrid can give another gap, which the error bars don't cover.

The exciton's radius is too small for the hydrogen model, so its binding is only a rough size.

Local fields differ between the axes, so they can change the birefringence by far more than its error bar here. A self-consistent response to a field includes them, and this spectrum doesn't.



Further known sources of error: the limited number of empty bands.

## Carrier masses of MoXeO3 (S112)

The bands are VASP's, in r²SCAN, with a Hubbard U where the polymorph has one.

The values are those of state S112, which stands for the polymorph.

### The bands

The cell, in Å, is the one relaxed in r²SCAN+rVV10, with 30 atoms. Tensors below are in its Cartesian frame, directions in square brackets are the nearest short multiples of its vectors, within 8°, and k-points are fractions of its reciprocal vectors.

```
    5.3324     0.0279    -0.0029
    2.1651     8.0060    -0.0122
    1.6674     0.0285    17.9568
```

The density was found in r²SCAN without spin–orbit coupling, in VASP, with plane waves to 500 eV on a 5×4×2 mesh. rVV10, which serves the forces, is left out.

VASP printed these iterations, with the energy, its change and the residuals:

```
       N       E                     dE             d eps       ncg     rms          rms(c)
DAV:   1    -0.462216301595E+03   -0.46222E+03   -0.61480E+00  8823   0.149E+01    0.594E+00
DAV:   2    -0.461783103410E+03    0.43320E+00   -0.31464E+00 10104   0.159E+01    0.485E+00
DAV:   3    -0.461474181885E+03    0.30892E+00   -0.48135E-01 10096   0.583E+00    0.109E+00
DAV:   4    -0.461483934506E+03   -0.97526E-02   -0.11637E-01  9416   0.133E+00    0.456E-01
DAV:   5    -0.461484802737E+03   -0.86823E-03   -0.42205E-03  9768   0.430E-01    0.237E-01
DAV:   6    -0.461484692243E+03    0.11049E-03   -0.12532E-03  9160   0.239E-01    0.111E-01
DAV:   7    -0.461484752371E+03   -0.60129E-04   -0.42896E-04  7752   0.128E-01    0.443E-02
DAV:   8    -0.461484842856E+03   -0.90484E-04   -0.51266E-05  4032   0.495E-02    0.253E-02
DAV:   9    -0.461484840161E+03    0.26949E-05   -0.27826E-05  3960   0.340E-02
   1 F= -.46148484E+03 E0= -.46148484E+03  d E =-.116544E-52
```

Transport needs the bands' slopes within a few kT of each edge, which a uniform mesh smooths over where a valley is narrow. So the levels were found on an 8×6×4 mesh. No band bends sharply enough near an edge to need a finer spacing there. The mesh has 100 distinct k-points. 22 valence and 4 conduction bands come within 1.2 eV of the edges, and BoltzTraP2 fitted each by a Fourier series that reaches 133 Å in real space. The density, the levels and the fit took 3994 s on 16 CPUs (Intel Xeon).

These are the levels in eV that VASP returned at those k-points, beginning with the nearest to either edge. V1 is the highest valence level and C1 the lowest conduction level.

| k | V3 | V2 | V1 | C1 | C2 | C3 |
| --- | --- | --- | --- | --- | --- | --- |
| (0, 0, 0.5) | −1.9026 | −1.8826 | −1.7990 | −0.2394 | −0.2298 | 1.0410 |
| (0, 0, 0) | −1.9004 | −1.8824 | −1.8025 | −0.2395 | −0.2300 | 1.0410 |
| (0, 0, 0.25) | −1.9015 | −1.8825 | −1.8008 | −0.2395 | −0.2299 | 1.0410 |
| (0.125, 0, −0.25) | −1.9056 | −1.8700 | −1.8072 | −0.0949 | −0.0841 | 0.7881 |
| (0.125, 0, 0.5) | −1.9045 | −1.8708 | −1.8082 | −0.0949 | −0.0840 | 0.7881 |
| (0.125, 0, 0) | −1.9038 | −1.8706 | −1.8099 | −0.0949 | −0.0840 | 0.7880 |
| (0.125, 0.167, 0.5) | −1.9083 | −1.8727 | −1.8106 | −0.1121 | −0.0917 | 0.9748 |
| (0.125, 0, 0.25) | −1.9026 | −1.8715 | −1.8110 | −0.0948 | −0.0841 | 0.7880 |
| (0.125, 0.167, 0.25) | −1.9089 | −1.8720 | −1.8116 | −0.1122 | −0.0916 | 0.9748 |
| (0, 0.167, 0.25) | −1.9321 | −1.9028 | −1.8123 | −0.1433 | −0.1363 | 0.9320 |
| (0.125, 0.167, −0.25) | −1.9066 | −1.8719 | −1.8136 | −0.1122 | −0.0917 | 0.9748 |
| (0, 0.167, 0.5) | −1.9313 | −1.9028 | −1.8142 | −0.1432 | −0.1363 | 0.9320 |
| (0, 0.167, 0) | −1.9323 | −1.9033 | −1.8144 | −0.1433 | −0.1363 | 0.9319 |
| (0.125, 0.167, 0) | −1.9071 | −1.8712 | −1.8147 | −0.1123 | −0.0916 | 0.9748 |
| (0, 0.167, −0.25) | −1.9314 | −1.9034 | −1.8163 | −0.1432 | −0.1363 | 0.9320 |
| (0.25, 0.167, 0.5) | −1.9025 | −1.8512 | −1.8216 | 0.1536 | 0.1999 | 0.8370 |
| (0.125, −0.167, 0) | −1.9522 | −1.9060 | −1.8219 | 0.0826 | 0.1059 | 0.5737 |
| (0.125, −0.167, −0.25) | −1.9517 | −1.9053 | −1.8219 | 0.0826 | 0.1059 | 0.5737 |
| (0, 0.333, 0) | −1.9684 | −1.9404 | −1.8221 | 0.0960 | 0.1267 | 0.7147 |
| (0, 0.333, 0.25) | −1.9684 | −1.9396 | −1.8221 | 0.0960 | 0.1267 | 0.7147 |
| (0.25, 0.167, −0.25) | −1.9018 | −1.8500 | −1.8226 | 0.1535 | 0.2000 | 0.8370 |
| (0.125, 0.333, 0.25) | −1.9585 | −1.9052 | −1.8230 | 0.0269 | 0.0577 | 1.0673 |
| (0.125, −0.167, 0.25) | −1.9519 | −1.9067 | −1.8245 | 0.0825 | 0.1059 | 0.5738 |
| (0.125, −0.167, 0.5) | −1.9513 | −1.9060 | −1.8245 | 0.0826 | 0.1059 | 0.5738 |
| (0, 0.333, 0.5) | −1.9678 | −1.9395 | −1.8247 | 0.0960 | 0.1267 | 0.7147 |
| (0, 0.333, −0.25) | −1.9678 | −1.9403 | −1.8247 | 0.0961 | 0.1267 | 0.7147 |
| (0.125, 0.333, 0) | −1.9564 | −1.9061 | −1.8248 | 0.0269 | 0.0577 | 1.0672 |
| (0, 0.5, 0) | −1.9589 | −1.9468 | −1.8249 | 0.4056 | 0.4124 | 0.4769 |
| (0.125, 0.333, 0.5) | −1.9585 | −1.9062 | −1.8252 | 0.0269 | 0.0577 | 1.0673 |
| (0.25, 0.167, 0.25) | −1.9013 | −1.8505 | −1.8255 | 0.1535 | 0.1999 | 0.8371 |
| (0, 0.5, 0.25) | −1.9586 | −1.9466 | −1.8266 | 0.4056 | 0.4124 | 0.4769 |
| (0.25, 0.167, 0) | −1.9004 | −1.8493 | −1.8266 | 0.1535 | 0.2000 | 0.8369 |
| (0.25, 0, −0.25) | −1.9209 | −1.8644 | −1.8268 | 0.2746 | 0.2952 | 0.6122 |
| (0.125, 0.333, −0.25) | −1.9563 | −1.9072 | −1.8271 | 0.0269 | 0.0578 | 1.0672 |
| (0.25, 0, 0) | −1.9208 | −1.8645 | −1.8278 | 0.2747 | 0.2953 | 0.6121 |
| (0, 0.5, 0.5) | −1.9582 | −1.9463 | −1.8283 | 0.4057 | 0.4125 | 0.4768 |
| (0.125, −0.333, 0) | −1.9613 | −1.9344 | −1.8298 | 0.3873 | 0.3907 | 0.4162 |
| (0.125, 0.5, 0) | −1.9788 | −1.9251 | −1.8301 | 0.2218 | 0.3086 | 0.7511 |
| (0.125, 0.5, 0.25) | −1.9791 | −1.9247 | −1.8301 | 0.2217 | 0.3085 | 0.7511 |
| (0.25, 0, 0.5) | −1.9186 | −1.8653 | −1.8305 | 0.2747 | 0.2952 | 0.6122 |
| (0.125, −0.333, 0.25) | −1.9617 | −1.9342 | −1.8314 | 0.3873 | 0.3907 | 0.4163 |
| (0.125, −0.333, −0.25) | −1.9610 | −1.9345 | −1.8314 | 0.3872 | 0.3907 | 0.4162 |
| (0.25, 0, 0.25) | −1.9185 | −1.8654 | −1.8315 | 0.2747 | 0.2953 | 0.6121 |
| (0.125, 0.5, −0.25) | −1.9788 | −1.9254 | −1.8326 | 0.2218 | 0.3086 | 0.7512 |
| (0.125, 0.5, 0.5) | −1.9791 | −1.9250 | −1.8327 | 0.2217 | 0.3085 | 0.7512 |
| (0.125, −0.333, 0.5) | −1.9614 | −1.9344 | −1.8329 | 0.3873 | 0.3907 | 0.4163 |
| (0.25, 0.333, 0.25) | −1.9423 | −1.8637 | −1.8337 | 0.1584 | 0.2119 | 0.9464 |
| (0.25, 0.333, 0.5) | −1.9405 | −1.8648 | −1.8337 | 0.1584 | 0.2120 | 0.9465 |
| (0.25, 0.333, 0) | −1.9394 | −1.8641 | −1.8375 | 0.1584 | 0.2120 | 0.9464 |
| (0.25, 0.333, −0.25) | −1.9376 | −1.8652 | −1.8376 | 0.1583 | 0.2119 | 0.9464 |
| (0.25, −0.167, 0) | −1.9689 | −1.8899 | −1.8402 | 0.3769 | 0.4959 | 0.5306 |
| (0.375, 0.333, 0.5) | −1.9242 | −1.8591 | −1.8407 | 0.3911 | 0.5308 | 0.7098 |
| (0.375, 0.333, 0.25) | −1.9254 | −1.8620 | −1.8418 | 0.3912 | 0.5307 | 0.7099 |
| (0.25, −0.167, −0.25) | −1.9693 | −1.8907 | −1.8422 | 0.3769 | 0.4959 | 0.5306 |
| (0.375, 0.333, −0.25) | −1.9234 | −1.8598 | −1.8425 | 0.3912 | 0.5307 | 0.7098 |
| (0.25, −0.167, 0.25) | −1.9680 | −1.8901 | −1.8426 | 0.3769 | 0.4960 | 0.5306 |
| (0.375, 0.333, 0) | −1.9243 | −1.8634 | −1.8432 | 0.3912 | 0.5308 | 0.7098 |
| (0.25, 0.5, 0.25) | −1.9650 | −1.8921 | −1.8437 | 0.1852 | 0.3190 | 1.0167 |
| (0.25, −0.167, 0.5) | −1.9685 | −1.8910 | −1.8446 | 0.3768 | 0.4959 | 0.5306 |
| (0.375, 0.167, −0.25) | −1.9174 | −1.8535 | −1.8449 | 0.5544 | 0.6293 | 0.7161 |
| (0.25, 0.5, 0) | −1.9645 | −1.8925 | −1.8457 | 0.1852 | 0.3190 | 1.0169 |
| (0.25, 0.5, 0.5) | −1.9675 | −1.8938 | −1.8463 | 0.1852 | 0.3190 | 1.0167 |
| (0.375, 0.167, 0.5) | −1.9167 | −1.8540 | −1.8476 | 0.5545 | 0.6293 | 0.7162 |
| (0.375, 0.167, 0) | −1.9166 | −1.8546 | −1.8477 | 0.5544 | 0.6292 | 0.7163 |
| (0.375, 0, 0) | −1.9349 | −1.8777 | −1.8483 | 0.5889 | 0.7186 | 0.7522 |
| (0.25, 0.5, −0.25) | −1.9671 | −1.8942 | −1.8484 | 0.1853 | 0.3190 | 1.0169 |
| (0.25, −0.333, 0) | −1.9606 | −1.9044 | −1.8487 | 0.2260 | 0.4895 | 0.7918 |
| (0.25, −0.333, 0.25) | −1.9615 | −1.9043 | −1.8488 | 0.2260 | 0.4896 | 0.7918 |
| (0.375, 0, −0.25) | −1.9348 | −1.8786 | −1.8492 | 0.5890 | 0.7185 | 0.7521 |
| (0.375, 0.167, 0.25) | −1.9159 | −1.8561 | −1.8494 | 0.5545 | 0.6293 | 0.7163 |
| (0.5, 0.5, 0) | −1.9480 | −1.8738 | −1.8499 | 0.4851 | 0.4916 | 0.7028 |
| (0.5, 0.5, 0.25) | −1.9455 | −1.8692 | −1.8503 | 0.4850 | 0.4916 | 0.7028 |
| (0.5, 0.5, 0.5) | −1.9435 | −1.8650 | −1.8504 | 0.4850 | 0.4917 | 0.7028 |
| (0.25, −0.333, −0.25) | −1.9626 | −1.9056 | −1.8516 | 0.2260 | 0.4896 | 0.7918 |
| (0.25, −0.333, 0.5) | −1.9635 | −1.9055 | −1.8518 | 0.2260 | 0.4897 | 0.7917 |
| (0.375, 0, 0.25) | −1.9330 | −1.8779 | −1.8519 | 0.5888 | 0.7186 | 0.7522 |
| (0.375, 0, 0.5) | −1.9328 | −1.8789 | −1.8527 | 0.5888 | 0.7185 | 0.7522 |
| (0.5, 0.333, −0.25) | −1.9241 | −1.8707 | −1.8527 | 0.4367 | 0.6848 | 0.7017 |
| (0.5, 0.333, 0.5) | −1.9242 | −1.8727 | −1.8534 | 0.4368 | 0.6849 | 0.7017 |
| (0.5, 0.333, 0) | −1.9252 | −1.8762 | −1.8539 | 0.4368 | 0.6848 | 0.7017 |
| (0.5, 0.333, 0.25) | −1.9255 | −1.8783 | −1.8546 | 0.4369 | 0.6849 | 0.7017 |
| (0.5, 0.167, −0.25) | −1.9322 | −1.8783 | −1.8586 | 0.5303 | 0.7018 | 0.9831 |
| (0.375, 0.5, 0.25) | −1.9499 | −1.8616 | −1.8590 | 0.2628 | 0.4988 | 0.7910 |
| (0.375, 0.5, 0.5) | −1.9516 | −1.8627 | −1.8596 | 0.2627 | 0.4988 | 0.7909 |
| (0.5, 0.167, 0) | −1.9318 | −1.8791 | −1.8602 | 0.5304 | 0.7016 | 0.9831 |
| (0.375, 0.5, 0) | −1.9521 | −1.8659 | −1.8603 | 0.2627 | 0.4988 | 0.7910 |
| (0.5, 0.167, 0.5) | −1.9317 | −1.8819 | −1.8608 | 0.5303 | 0.7018 | 0.9831 |
| (0.375, 0.5, −0.25) | −1.9538 | −1.8666 | −1.8614 | 0.2627 | 0.4988 | 0.7909 |
| (0.5, 0.167, 0.25) | −1.9313 | −1.8827 | −1.8624 | 0.5305 | 0.7018 | 0.9831 |
| (0.375, −0.333, 0.25) | −1.9416 | −1.8820 | −1.8629 | 0.2523 | 0.5550 | 0.9820 |
| (0.375, −0.167, 0) | −1.9580 | −1.8785 | −1.8629 | 0.3888 | 0.6507 | 0.9607 |
| (0.375, −0.167, 0.25) | −1.9569 | −1.8771 | −1.8645 | 0.3887 | 0.6508 | 0.9607 |
| (0.375, −0.333, 0) | −1.9418 | −1.8832 | −1.8653 | 0.2523 | 0.5549 | 0.9821 |
| (0.375, −0.333, 0.5) | −1.9442 | −1.8851 | −1.8659 | 0.2523 | 0.5551 | 0.9819 |
| (0.5, 0, 0) | −1.9439 | −1.8738 | −1.8660 | 0.6553 | 0.6567 | 1.2191 |
| (0.375, −0.167, −0.25) | −1.9584 | −1.8795 | −1.8674 | 0.3887 | 0.6506 | 0.9607 |
| (0.375, −0.333, −0.25) | −1.9443 | −1.8865 | −1.8681 | 0.2523 | 0.5550 | 0.9820 |
| (0.375, −0.167, 0.5) | −1.9570 | −1.8782 | −1.8689 | 0.3887 | 0.6507 | 0.9607 |
| (0.5, 0, 0.25) | −1.9420 | −1.8728 | −1.8695 | 0.6554 | 0.6567 | 1.2191 |
| (0.5, 0, 0.5) | −1.9399 | −1.8746 | −1.8704 | 0.6554 | 0.6566 | 1.2191 |

BoltzTraP2 returned −1.7990 eV for the valence band's top and −0.2395 eV for the conduction band's bottom. Their difference is a gap of 1.560 eV, against 1.559 eV in the run that relaxed the cell, which had rVV10 and other settings. A semilocal gap is too narrow, and a hybrid functional widens it by mixing in exact exchange. In separate runs in our DFT code, the dielectric-dependent hybrid of r²SCAN made this state's gap 1.898 eV wider than r²SCAN did, so for transport the two sides were moved that much further apart. That matters only for carriers that heat excites across it, and leaves the masses as they are.

A series can swing between its points, so 28 further k-points beside the edges were calculated and kept out of the fit:

| k | V1 calculated | V1 fitted | C1 calculated | C1 fitted |
| --- | --- | --- | --- | --- |
| (0.004, −0.012, −0.011) | −1.8027 | −1.8026 | −0.2386 | −0.2384 |
| (−0.02, −0.009, 0.028) | −1.8026 | −1.8027 | −0.2362 | −0.2359 |
| (−0.012, 0.032, −0.071) | −1.8038 | −1.8036 | −0.2326 | −0.2310 |
| (−0.051, 0.059, 0.057) | −1.8069 | −1.8064 | −0.1881 | −0.1859 |
| (0.004, −0.012, 0.239) | −1.8013 | −1.8013 | −0.2386 | −0.2384 |
| (−0.02, −0.009, 0.278) | −1.8004 | −1.8006 | −0.2362 | −0.2358 |
| (−0.012, 0.032, 0.179) | −1.8020 | −1.8019 | −0.2325 | −0.2311 |
| (−0.051, 0.059, 0.307) | −1.8048 | −1.8044 | −0.1880 | −0.1859 |
| (0.004, −0.012, 0.489) | −1.7992 | −1.7992 | −0.2386 | −0.2383 |
| (−0.02, −0.009, −0.472) | −1.7992 | −1.7993 | −0.2362 | −0.2358 |
| (−0.012, 0.032, 0.429) | −1.8002 | −1.8002 | −0.2325 | −0.2310 |
| (−0.051, 0.059, −0.443) | −1.8064 | −1.8058 | −0.1880 | −0.1859 |
| (0.004, 0.155, −0.011) | −1.8135 | −1.8134 | −0.1582 | −0.1560 |
| (−0.02, 0.158, 0.028) | −1.8140 | −1.8140 | −0.1342 | −0.1359 |
| (−0.012, 0.199, −0.071) | −1.8176 | −1.8181 | −0.0938 | −0.1020 |
| (−0.051, 0.226, 0.057) | −1.8191 | −1.8198 | 0.0049 | 0.0025 |
| (0.004, 0.155, 0.239) | −1.8111 | −1.8110 | −0.1582 | −0.1560 |
| (−0.02, 0.158, 0.278) | −1.8125 | −1.8125 | −0.1342 | −0.1359 |
| (−0.012, 0.199, 0.179) | −1.8153 | −1.8157 | −0.0937 | −0.1021 |
| (−0.051, 0.226, 0.307) | −1.8197 | −1.8202 | 0.0049 | 0.0025 |
| (0.129, −0.012, 0.489) | −1.8101 | −1.8097 | −0.0795 | −0.0803 |
| (0.105, −0.009, −0.472) | −1.8062 | −1.8061 | −0.1309 | −0.1295 |
| (0.113, 0.032, 0.429) | −1.8050 | −1.8059 | −0.1337 | −0.1335 |
| (0.074, 0.059, −0.443) | −1.8012 | −1.8023 | −0.1950 | −0.1948 |
| (0.129, −0.012, −0.261) | −1.8085 | −1.8082 | −0.0795 | −0.0803 |
| (0.105, −0.009, −0.222) | −1.8058 | −1.8059 | −0.1309 | −0.1295 |
| (0.113, 0.032, −0.321) | −1.8039 | −1.8048 | −0.1337 | −0.1335 |
| (0.074, 0.059, −0.193) | −1.8035 | −1.8044 | −0.1950 | −0.1948 |

Over all the bands, weighted by how near each level is to its edge, the root mean square miss is 2.0 meV. The series doesn't overshoot the calculated edges.

### Valleys and band edges

A valley is a minimum of a band's distance from the gap. Minima with a barrier of under 15 meV between them count as one valley, which is placed at a point of symmetry if it holds one, and its depth is that of its lowest point. These lie within 0.3 eV of their edge. Copies are those that symmetry makes, less any that are joined in that way, and more copies or bands hold more carriers at the same energy.

| Carriers | k | Depth (eV) | Copies | Bands |
| --- | --- | --- | --- | --- |
| holes | (0, 0, 0.5) | 0.000 | 1 | 1 |
| holes | (0.306, 0.188, −0.208) | 0.049 | 2 | 1 |
| holes | (0, 0, 0) | 0.096 | 1 | 1 |
| holes | (0, 0, 0.5) | 0.147 | 1 | 1 |
| holes | (0, 0, 0.5) | 0.174 | 1 | 1 |
| holes | (−0.361, −0.146, −0.417) | 0.176 | 2 | 1 |
| holes | (0.236, 0.146, 0.417) | 0.216 | 2 | 1 |
| holes | (0, 0, 0) | 0.252 | 1 | 1 |
| electrons | (0, 0, 0) | 0.000 | 1 | 2 |

The highest valence band is 0.07 eV wide among the calculated points, and the lowest conduction band 0.89 eV.

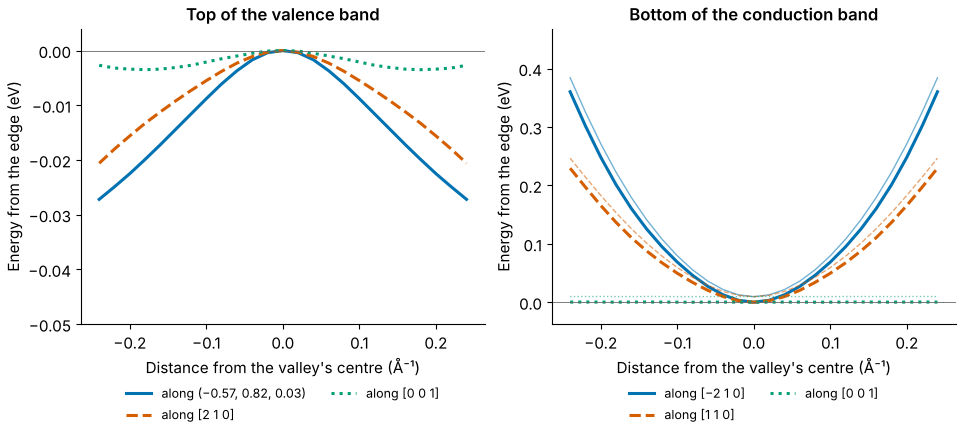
The interpolated bands of MoXeO3 (S112) near each edge, in r²SCAN, along the three principal axes of that side's conductivity. Thick lines are the band at the edge, and thin ones any of the next three that come into view. The two panels have their own scales.

The band at the holes' edge, in eV from that edge, through k = (0, 0, 0.5):

| Distance (Å⁻¹) | Along (−0.57, 0.82, 0.03) | Along [2 1 0] | Along [0 0 1] |
| --- | --- | --- | --- |
| −0.24 | −0.0272 | −0.0206 | −0.0027 |
| −0.22 | −0.0249 | −0.0180 | −0.0032 |
| −0.20 | −0.0225 | −0.0156 | −0.0034 |
| −0.18 | −0.0199 | −0.0133 | −0.0035 |
| −0.16 | −0.0172 | −0.0112 | −0.0034 |
| −0.14 | −0.0144 | −0.0092 | −0.0031 |
| −0.12 | −0.0116 | −0.0073 | −0.0027 |
| −0.10 | −0.0088 | −0.0055 | −0.0021 |
| −0.08 | −0.0061 | −0.0038 | −0.0015 |
| −0.06 | −0.0037 | −0.0023 | −0.0010 |
| −0.04 | −0.0017 | −0.0011 | −0.0005 |
| −0.02 | −0.0004 | −0.0003 | −0.0001 |
| 0.00 | 0.0000 | 0.0000 | 0.0000 |
| 0.02 | −0.0004 | −0.0003 | −0.0001 |
| 0.04 | −0.0017 | −0.0011 | −0.0005 |
| 0.06 | −0.0037 | −0.0023 | −0.0010 |
| 0.08 | −0.0061 | −0.0038 | −0.0015 |
| 0.10 | −0.0088 | −0.0055 | −0.0021 |
| 0.12 | −0.0116 | −0.0073 | −0.0027 |
| 0.14 | −0.0144 | −0.0092 | −0.0031 |
| 0.16 | −0.0172 | −0.0112 | −0.0034 |
| 0.18 | −0.0199 | −0.0133 | −0.0035 |
| 0.20 | −0.0225 | −0.0156 | −0.0034 |
| 0.22 | −0.0249 | −0.0180 | −0.0032 |
| 0.24 | −0.0272 | −0.0206 | −0.0027 |

Its rise is its mean move away from the gap at ±0.04 Å⁻¹, and a parabola has m/mₑ = 3.81 eV Å² × k² over that rise. These masses are the fitted series' at this one point, and the next section's average over all the warm carriers. A rise that is smaller than the fit's miss of 2.0 meV gives only a rough one.

| Along | Rise (meV) | Mass (mₑ) |
| --- | --- | --- |
| (−0.57, 0.82, 0.03) | 1.70 | 3.6 |
| [2 1 0] | 1.10 | 5.5 |
| [0 0 1] | 0.50 | 12 |

The band at the electrons' edge, in eV from that edge, through k = (0, 0, 0):

| Distance (Å⁻¹) | Along [−2 1 0] | Along [1 1 0] | Along [0 0 1] |
| --- | --- | --- | --- |
| −0.24 | 0.3603 | 0.2294 | 0.0002 |
| −0.22 | 0.3018 | 0.1970 | 0.0003 |
| −0.20 | 0.2483 | 0.1657 | 0.0002 |
| −0.18 | 0.2012 | 0.1367 | 0.0001 |
| −0.16 | 0.1604 | 0.1106 | 0.0002 |
| −0.14 | 0.1253 | 0.0877 | 0.0003 |
| −0.12 | 0.0950 | 0.0675 | 0.0002 |
| −0.10 | 0.0687 | 0.0496 | 0.0001 |
| −0.08 | 0.0460 | 0.0339 | 0.0000 |
| −0.06 | 0.0271 | 0.0203 | 0.0002 |
| −0.04 | 0.0126 | 0.0096 | 0.0002 |
| −0.02 | 0.0033 | 0.0025 | 0.0001 |
| 0.00 | 0.0000 | 0.0000 | 0.0000 |
| 0.02 | 0.0033 | 0.0025 | 0.0001 |
| 0.04 | 0.0126 | 0.0096 | 0.0002 |
| 0.06 | 0.0271 | 0.0203 | 0.0002 |
| 0.08 | 0.0460 | 0.0339 | 0.0000 |
| 0.10 | 0.0687 | 0.0496 | 0.0001 |
| 0.12 | 0.0950 | 0.0675 | 0.0002 |
| 0.14 | 0.1253 | 0.0877 | 0.0003 |
| 0.16 | 0.1604 | 0.1106 | 0.0002 |
| 0.18 | 0.2012 | 0.1367 | 0.0001 |
| 0.20 | 0.2483 | 0.1657 | 0.0002 |
| 0.22 | 0.3018 | 0.1970 | 0.0003 |
| 0.24 | 0.3603 | 0.2294 | 0.0002 |

Its rises and masses are found in the same way.

| Along | Rise (meV) | Mass (mₑ) |
| --- | --- | --- |
| [−2 1 0] | 12.60 | 0.48 |
| [1 1 0] | 9.60 | 0.63 |
| [0 0 1] | 0.20 | flat |

### Effective masses

The mass that counts for conduction averages over every valley and band that the carriers occupy. With one time τ between collisions, σ = ne²τ/m, so the calculated σ/τ and n give the tensor 1/m without any knowledge of τ.

For holes at 300 K, BoltzTraP2 returned these densities and conductivities, with σ/τ in 10¹⁶ S/(m s):

| Fermi level into the band (eV) | Holes per cm³ | xx | xy | xz | yy | yz | zz |
| --- | --- | --- | --- | --- | --- | --- | --- |
| −0.290 | 1.17×10¹⁶ | 0.0013 | −0.0002 | 0.0000 | 0.0015 | 0.0000 | 0.0001 |
| −0.270 | 2.53×10¹⁶ | 0.0028 | −0.0005 | 0.0000 | 0.0031 | 0.0001 | 0.0002 |
| −0.250 | 5.48×10¹⁶ | 0.0060 | −0.0010 | 0.0000 | 0.0068 | 0.0002 | 0.0005 |
| −0.230 | 1.19×10¹⁷ | 0.0131 | −0.0022 | −0.0001 | 0.0148 | 0.0005 | 0.0011 |
| −0.210 | 2.58×10¹⁷ | 0.0284 | −0.0048 | −0.0002 | 0.0321 | 0.0011 | 0.0023 |
| −0.190 | 5.58×10¹⁷ | 0.0616 | −0.0105 | −0.0004 | 0.0695 | 0.0023 | 0.0050 |
| −0.170 | 1.21×10¹⁸ | 0.1334 | −0.0226 | −0.0010 | 0.1505 | 0.0050 | 0.0108 |
| −0.150 | 2.62×10¹⁸ | 0.2889 | −0.0491 | −0.0021 | 0.3260 | 0.0107 | 0.0234 |
| −0.130 | 5.67×10¹⁸ | 0.6251 | −0.1062 | −0.0045 | 0.7052 | 0.0232 | 0.0507 |
| −0.110 | 1.23×10¹⁹ | 1.3498 | −0.2297 | −0.0098 | 1.5221 | 0.0500 | 0.1093 |
| −0.090 | 2.64×10¹⁹ | 2.9023 | −0.4952 | −0.0209 | 3.2690 | 0.1070 | 0.2342 |
| −0.070 | 5.66×10¹⁹ | 6.1835 | −1.0609 | −0.0439 | 6.9491 | 0.2256 | 0.4954 |

Between those rows, the 1.0×10¹⁷ holes per cm³ of a net doping of 10¹⁷ have this σ/τ, in the same unit:

```
    0.011026    -0.001872    -0.000080
   -0.001872     0.012446     0.000410
   -0.000080     0.000410     0.000895
```

Dividing by ne²/mₑ = 0.2818, also in that unit, gives 1/m in 1/mₑ:

```
    0.03913    -0.00664    -0.00028
   -0.00664     0.04417     0.00146
   -0.00028     0.00146     0.00318
```

Its principal masses are 20 along (−0.57, 0.82, 0.03), 29 along [2 1 0] and over 30 along [0 0 1]. The conductivity mass of grains side by side is their harmonic mean, 34.7 mₑ, which says only that the band is flat and its carriers are localised. The Fermi level lies 0.234 eV from the edge, inside the gap, where one parabolic band of free electrons would hold 2.89×10¹⁵ per cm³. The density-of-states mass is therefore (1.00×10¹⁷/2.89×10¹⁵)^(2/3) = 10.6 mₑ.

With four different tenths of the k-points left out of the fit, though never the two at the edges, the conductivity mass is 34.85, 34.90, 34.90 and 34.82. Its largest change, 0.21 mₑ, is taken as the error from the sampling.

For electrons at 300 K, BoltzTraP2 returned these densities and conductivities, with σ/τ in 10¹⁶ S/(m s):

| Fermi level into the band (eV) | Electrons per cm³ | xx | xy | xz | yy | yz | zz |
| --- | --- | --- | --- | --- | --- | --- | --- |
| −0.220 | 1.29×10¹⁶ | 0.0542 | −0.0102 | 0.0000 | 0.0528 | −0.0001 | 0.0000 |
| −0.200 | 2.79×10¹⁶ | 0.1176 | −0.0221 | 0.0000 | 0.1145 | −0.0001 | 0.0000 |
| −0.180 | 6.04×10¹⁶ | 0.2548 | −0.0478 | −0.0001 | 0.2481 | −0.0003 | 0.0000 |
| −0.160 | 1.31×10¹⁷ | 0.5520 | −0.1036 | −0.0001 | 0.5376 | −0.0007 | 0.0000 |
| −0.140 | 2.84×10¹⁷ | 1.1952 | −0.2242 | −0.0003 | 1.1640 | −0.0015 | 0.0000 |
| −0.120 | 6.13×10¹⁷ | 2.5850 | −0.4851 | −0.0007 | 2.5172 | −0.0032 | 0.0000 |
| −0.100 | 1.32×10¹⁸ | 5.5762 | −1.0468 | −0.0015 | 5.4289 | −0.0069 | 0.0001 |
| −0.080 | 2.84×10¹⁸ | 11.9629 | −2.2476 | −0.0032 | 11.6415 | −0.0149 | 0.0002 |
| −0.060 | 6.03×10¹⁸ | 25.3722 | −4.7750 | −0.0068 | 24.6673 | −0.0315 | 0.0004 |
| −0.040 | 1.25×10¹⁹ | 52.5979 | −9.9329 | −0.0140 | 51.0397 | −0.0652 | 0.0009 |
| −0.020 | 2.51×10¹⁹ | 104.5610 | −19.8742 | −0.0277 | 101.1070 | −0.1291 | 0.0015 |
| 0.000 | 4.70×10¹⁹ | 194.3280 | −37.3417 | −0.0510 | 186.8180 | −0.2382 | 0.0023 |
| +0.020 | 8.08×10¹⁹ | 330.2000 | −64.4664 | −0.0853 | 314.8410 | −0.4006 | 0.0031 |

Between those rows, the 1.0×10¹⁷ electrons per cm³ of a net doping of 10¹⁷ have this σ/τ, in the same unit:

```
    0.4215    -0.0791    -0.0001
   -0.0791     0.4105    -0.0005
   -0.0001    -0.0005     0.0000
```

Dividing by ne²/mₑ = 0.2818, also in that unit, gives 1/m in 1/mₑ:

```
    1.496    -0.281     0.000
   -0.281     1.457    -0.002
    0.000    -0.002     0.000
```

Its principal masses are 0.57 along [2 −1 0], 0.84 along [1 1 0] and over 30 along [0 0 1]. The conductivity mass of grains side by side is their harmonic mean, 1.02 mₑ. The Fermi level lies 0.167 eV from the edge, inside the gap, where one parabolic band of free electrons would hold 3.93×10¹⁶ per cm³. The density-of-states mass is therefore (1.00×10¹⁷/3.93×10¹⁶)^(2/3) = 1.86 mₑ.

With four different tenths of the k-points left out of the fit, though never the two at the edges, the conductivity mass is 1.016, 1.050, 1.025 and 1.022. Its largest change, 0.033 mₑ, is taken as the error from the sampling. BoltzTraP2's four fits and sums, for both carriers, took 19 s on 4 CPUs (AMD EPYC).

Hotter carriers reach further from the edge, where a band is no longer a parabola and other valleys begin:

| Carriers | T (K) | Lightest | Middle | Heaviest | Conductivity mass | Density-of-states mass |
| --- | --- | --- | --- | --- | --- | --- |
| holes | 300 | 20.5 | 28.9 | over 30 | over 30 | 10.6 |
| holes | 600 | 26.0 | over 30 | over 30 | over 30 | 9.79 |
| holes | 900 | over 30 | over 30 | over 30 | over 30 | 9.08 |
| electrons | 300 | 0.569 | 0.837 | over 30 | 1.02 | 1.86 |
| electrons | 600 | 0.601 | 0.938 | over 30 | 1.10 | 1.64 |
| electrons | 900 | 0.612 | 1.02 | over 30 | 1.15 | 1.51 |

### The undoped crystal

A band holds carriers as N = 2(m kT/2πħ²)^(3/2) levels at its edge would, with m the density-of-states mass above. Heat then excites nᵢ = √(N_c N_v) exp(−E_g/2kT) of each kind. The gap is 1.560 + 1.898 = 3.458 eV, with the correction from the dielectric-dependent hybrid of r²SCAN, and is kept at its value for atoms at rest. Hybrids differ in how much exact exchange they mix in, and so in the gap. In the calculation of this polymorph's optics, HSE06 widens it by 2.308 − 1.563 = 0.745 eV. That would multiply nᵢ at 300 K by exp((1.898 − 0.745) eV/2kT), which is about 4.8×10⁹, and shows how uncertain nᵢ is.

| T (K) | N_c (per cm³) | N_v (per cm³) | E_g/2kT | nᵢ (per cm³) | Fermi level above the valence top (eV) |
| --- | --- | --- | --- | --- | --- |
| 300 | 6.39×10¹⁹ | 8.69×10²⁰ | 66.87 | 2.14×10⁻⁹ | 1.762 |
| 600 | 1.50×10²⁰ | 2.17×10²¹ | 33.44 | 1.72×10⁶ | 1.798 |
| 900 | 2.43×10²⁰ | 3.57×10²¹ | 22.29 | 1.94×10¹¹ | 1.833 |

### The Hall effect

With one kind of carrier alone, a Hall measurement gives n/r in place of the carriers' density n. With one time between collisions, the factor r is 1 for a single parabolic band, and departs from it where bands are warped or where light and heavy carriers conduct together. The sums were taken on a mesh of 99×63×27. For each carrier, S is the sum of v²(−∂f/∂E) along an axis, in 1/mₑ, and A is that of the slopes times the band's curvature in the plane of two axes, in 1/mₑ². For a field along axis 3, r₃ = A₁₂/(S₁S₂), and likewise for the others. None is given where the carriers would have to move along an axis with a mass over 3, since they would hop. A time that changes with energy would raise r. The fit and these sums took 6 s on 16 CPUs (AMD EPYC).

For electrons, axes 1, 2 and 3 lie along [−2 1 0], [1 1 0] and [0 0 1].

| T (K) | Per cm³ | S₁ | S₂ | S₃ | A₂₃ | A₁₃ | A₁₂ | r₃ |
| --- | --- | --- | --- | --- | --- | --- | --- | --- |
| 300 | 10¹⁷ | 1.757 | 1.195 | 2.540×10⁻⁵ | 4.370×10⁻⁵ | 5.822×10⁻⁵ | 2.113 | 1.01 |
| 300 | 10¹⁹ | 1.749 | 1.186 | 2.216×10⁻⁵ | 3.663×10⁻⁵ | 4.904×10⁻⁵ | 2.088 | 1.01 |
| 300 | 10²⁰ | 1.687 | 1.118 | 1.010×10⁻⁵ | 8.447×10⁻⁶ | 1.217×10⁻⁵ | 1.893 | 1.00 |
| 600 | 10¹⁷ | 1.663 | 1.067 | 1.074×10⁻⁵ | 1.252×10⁻⁵ | 1.695×10⁻⁵ | 1.780 | 1.00 |
| 600 | 10¹⁹ | 1.660 | 1.063 | 1.034×10⁻⁵ | 1.168×10⁻⁵ | 1.583×10⁻⁵ | 1.771 | 1.00 |
| 600 | 10²⁰ | 1.640 | 1.033 | 7.955×10⁻⁶ | 6.878×10⁻⁶ | 9.370×10⁻⁶ | 1.695 | 1.00 |
| 900 | 10¹⁷ | 1.633 | 0.9825 | 7.605×10⁻⁶ | 7.270×10⁻⁶ | 8.912×10⁻⁶ | 1.609 | 1.00 |
| 900 | 10¹⁹ | 1.632 | 0.9801 | 7.481×10⁻⁶ | 7.045×10⁻⁶ | 8.587×10⁻⁶ | 1.604 | 1.00 |
| 900 | 10²⁰ | 1.623 | 0.9588 | 6.599×10⁻⁶ | 5.555×10⁻⁶ | 6.336×10⁻⁶ | 1.559 | 1.00 |

### Limits

A mass's error bar is its largest change when a tenth of the k-points is left out of the fit. That covers the sampling alone, and not the functional or the model. Along [0 0 1] the electrons' mass is over 3, so their motion that way would be by hopping, and band transport's values along it aren't to be believed. Spin–orbit coupling is left out of S112, though heavy elements make up much of a band edge in the run that relaxed the cell, so that side's mass is uncertain. No Boltzmann mobility is given for holes. The holes' conductivity mass is over 3 electron masses, so they would go only about an atomic spacing between collisions, and band transport doesn't describe them. No Boltzmann mobility is given for electrons. It would need the static permittivity and the elastic constants of this cell from DFT. Whether the crystal can be doped is a question for its defects.
